# Simulated properties of LiErAlPbBr9, polymorph S12

The nominal charges in LiErAlPbBr9 are Li +1, Er +3, Al +3, Pb +2 and Br -1. A structure search gave the polymorphs and their orderings their names. “The learned potential” is the interatomic potential of that search. Our DFT code, like VASP, is a plane-wave DFT code. r²SCAN+EpsX is a hybrid whose share of exact exchange is set by the crystal's calculated ε∞. These logs supplement a report on the compound, whose other calculations supply the inputs that aren't derived here.

S12, an ordered state, as relaxed in r²SCAN+rVV10 with no U, in fractional coordinates:
P-1; a 7.867, b 9.911, c 11.037, α 94.3, β 107.7, γ 90.4
Li 2i 0.371 0.646 0.954
Er 2i 0.168 0.344 0.077
Al 2i 0.196 0.750 0.506
Pb 2i 0.996 0.016 0.772
Br 2i 0.452 0.519 0.161
Br 2i 0.653 0.828 0.042
Br 2i 0.247 0.528 0.503
Br 2i 0.290 0.842 0.720
Br 2i 0.901 0.813 0.420
Br 2i 0.863 0.168 0.985
Br 2i 0.250 0.221 0.296
Br 2i 0.938 0.523 0.153
Br 2i 0.650 0.141 0.611
Li has 5 Br at 2.61–2.83 Å; Er has 6 Br at 2.70–2.84 Å; Al has 4 Br at 2.24–2.36 Å; Pb has 7 Br at 2.93–3.27 Å.
By those neighbours, the Li polyhedra share edges with one another and form isolated groups; the Er polyhedra share edges with one another and form isolated groups; no two Al share an anion; the Pb polyhedra share edges with one another and form isolated groups. All the bonds between cations and anions together form a three-dimensional network.

A calculation below may use another cell or other axes, or relax the structure again.

## Magnetism of LiErAlPbBr9, polymorph S12

These runs look for the magnetic ground state. They fix a Hubbard U, try several fillings of the open shells, and go on to compare spin orders where there are any to compare.

Starting structure, polymorph S12, as r²SCAN+rVV10 relaxed it
atoms  volume (Å³ an atom)
26     31.420

Our DFT code, linear response in r²SCAN+U, polymorph S12, in a first state, with U in = Er 4.0 eV, cell repeated 1×1×1
Crystal: 26 atoms, lattice volume = 816.922 Å³
The response gave no U.

Mean energy of the shell's filled levels (eV), polymorph S12, and the U at which r²SCAN+U meets HSE06: U in + (HSE06 − at U in) / (at U in + 1 − at U in)
element  measured from                       HSE06  at U in  at U in + 1  U (eV)
Er       the mean of the filled Br p levels  -4.03  -3.999   -4.572       4.05

Mean energy of the shell's filled levels (eV), polymorph S12, and the U at which r²SCAN+U meets HSE06: U in + (HSE06 − at U in) / (at U in + 1 − at U in)
element  measured from                       HSE06   at U in  at U in + 1  U (eV)
Er       the mean of the filled Br p levels  -4.031  -4.11    -4.678       3.91

U by element, polymorph S12. The U used comes from the state before the last search, as the mean over that element's sites, and the last column is how far it moves when recalculated in that search's lowest state
element  U used (eV)  from              change (eV)
Er       4.05         matched to HSE06  -0.14

Occupation-matrix control in r²SCAN+U, polymorph S12, Er with 11 electrons: 63 of 63 starts converged (its two orbital bases give 63 distinct high-spin fillings), and the lowest 10 are listed.

start                                                                              above lowest (eV an ion)  gap (eV)  moments (μB)
↑ z3 xz2 yz2 z(x2-y2) xyz x(x2-3y2) y(3x2-y2), ↓ xz2 yz2 z(x2-y2) xyz              0.0000                    2.94      Er +3.00,+3.00
↑ z3 xz2 yz2 z(x2-y2) xyz x(x2-3y2) y(3x2-y2), ↓ z(x2-y2) xyz x(x2-3y2) y(3x2-y2)  0.0104                    2.93      Er +3.00,+3.00
↑ z3 xz2 yz2 z(x2-y2) xyz x(x2-3y2) y(3x2-y2), ↓ xz2 z(x2-y2) xyz y(3x2-y2)        0.0246                    2.92      Er +3.01,+3.01
↑ z3 xz2 yz2 z(x2-y2) xyz x(x2-3y2) y(3x2-y2), ↓ z3 xz2 xyz y(3x2-y2)              0.0247                    2.92      Er +3.01,+3.01
↑ z3 xz2 yz2 z(x2-y2) xyz x(x2-3y2) y(3x2-y2), ↓ yz2 z(x2-y2) xyz x(x2-3y2)        0.0249                    2.92      Er +3.01,+3.01
↑ z3 xz2 yz2 z(x2-y2) xyz x(x2-3y2) y(3x2-y2), ↓ z3 yz2 xyz x(x2-3y2)              0.0250                    2.92      Er +3.01,+3.01
↑ z3 xz2 yz2 z(x2-y2) xyz x(x2-3y2) y(3x2-y2), ↓ z3 xz2 z(x2-y2) y(3x2-y2)         0.3110                    2.66      Er +3.00,+3.00
↑ x3 y3 z3 x(y2-z2) y(z2-x2) z(x2-y2) xyz, ↓ z3 x(y2-z2) y(z2-x2) z(x2-y2)         0.3111                    2.66      Er +3.00,+3.00
↑ z3 xz2 yz2 z(x2-y2) xyz x(x2-3y2) y(3x2-y2), ↓ z3 xz2 yz2 z(x2-y2)               0.3111                    2.65      Er +3.00,+3.00
↑ z3 xz2 yz2 z(x2-y2) xyz x(x2-3y2) y(3x2-y2), ↓ z3 yz2 z(x2-y2) x(x2-3y2)         0.3111                    2.66      Er +3.00,+3.00

The routes to the ground state at that U, polymorph S12. Each is named for its start, which the run is free to leave. The fillings tried have the nominal charge's count of electrons, or one within an electron of it. Where none of them beat the state that the search began with, an element's lowest filling is that state's
route                          E (eV)         gap (eV)  moments (μB)
lowest of all                  -99843.46353   2.945     Er +3.00,+3.00
each element's lowest filling  -99843.46353   2.947     Er +3.00,+3.00
Our code's search              -99842.66144   2.423     Er +3.00,+3.00
U-ramping                      not converged            none

Unlike fillings after relaxation of the cell and atoms in r²SCAN+U+D4, polymorph S12. The spin orders are calculated on filling 2
state      atoms  volume (Å³ an atom)  space group  E (eV)        gap (eV)  moments (μB)
filling 1  26     32.104               P-1          -99845.63116  2.909     Er +3.00,+3.00
filling 2  26     32.136               P-1          -99845.6347   2.909     Er +3.00,+3.00

The primitive cell to which the supercells and wavevectors below refer, and its spins, polymorph S12
a =   7.9187  -0.0260   0.0048  (Å; length 7.919)
b =  -0.0491   9.9948  -0.0110  (Å; length 9.995)
c =  -3.3708  -0.7931  10.5557  (Å; length 11.109)
element  fractional position   moment (μB)
Er       0.1665 0.3440 0.0761  +3.00
Er       0.8334 0.6561 0.9233  +3.00

Collinear spin orders in r²SCAN+U, polymorph S12, with the occupation matrices held (which in tests changed such energies by up to about a third): the lowest 14 of 18, each against parallel spins in its own supercell (rows of the matrix on the primitive cell)
supercell    spins   above parallel (meV a primitive cell)  gap (eV)
101/011/002  uddu    -0.131                                 2.93
200/010/001  uudd    -0.131                                 2.93
110/020/001  uudd    -0.131                                 2.93
101/010/002  uddu    -0.131                                 2.93
101/010/003  ududdu  -0.130                                 2.93
100/011/002  uudd    -0.129                                 2.93
100/010/001  ud      -0.128                                 2.93
100/010/003  uududd  -0.127                                 2.93
100/010/002  uudd    -0.127                                 2.93
100/030/001  ududdu  -0.127                                 2.93
100/020/001  uddu    -0.127                                 2.93
101/010/003  uududd  -0.048                                 2.91
101/010/002  uudd    -0.009                                 2.91
200/010/001  uddu    -0.008                                 2.91

The order that is called the lowest from here on, polymorph S12
ud in 100/010/001
It lies 0.003 meV a primitive cell above uddu in 101/011/002, and is taken because a near-tie goes to the earlier supercell in a fixed list, and to parallel spins.

Heisenberg fit, E = −Σ J s·s′ over pairs of unit spins within 10.25 Å, polymorph S12: 18 orders, rms energy 0.102 meV, rms miss of an order that is left out 0.001 meV
pair   distance (Å)  pairs a cell  J (meV)  error (meV)
Er–Er  4.21–4.21     1             -0.062   0.000
Er–Er  6.81–6.81     1             -0.001   0.000
Er–Er  7.24–7.24     1             -0.000   0.000
Er–Er  7.92–7.92     2             -0.001   0.000
Er–Er  9.08–9.08     1             -0.000   0.000
Er–Er  9.58–9.58     1             -0.000   0.000
Er–Er  9.99–10.00    2             -0.000   0.000

Our DFT code, HSE06, polymorph S12, the lowest order, run in supercell 100/010/002
Crystal: 52 atoms, lattice volume = 1671.047 Å³
Magnetization: 0.0000 μB (210.0000 up, 210.0000 down)
Absolute magnetization: 12.1585 μB (∫|ρ↑−ρ↓|, with the PAW one-centre terms)
E sigma→0 (E₀):  -199297.058248 eV

Our DFT code, HSE06, polymorph S12, a rival (uudd in 100/010/002), run in supercell 100/010/002
Crystal: 52 atoms, lattice volume = 1671.047 Å³
Magnetization: 0.0000 μB (210.0000 up, 210.0000 down)
Absolute magnetization: 12.1585 μB (∫|ρ↑−ρ↓|, with the PAW one-centre terms)
E sigma→0 (E₀):  -199297.058247 eV

That rival above the lowest order, polymorph S12. It is the closest among the orders that fit one supercell with the lowest, kept their moments before the hybrid and differ from it in the fitted pairs' alignments. The hybrid's difference is rounded to a hundredth of a meV
functional  meV a primitive cell
r²SCAN+U    0.001
HSE06       0.000
other orders that lie below that rival in r²SCAN+U and weren't run in HSE06: 7, the nearest within 0.001 meV of the lowest

Classical Monte Carlo on the fitted couplings, without anisotropy, polymorph S12. The order parameter m is the root of the spins' share in their strongest wavevector, and the other columns are the largest cell's. χ is from the net moment's mean square with nothing subtracted, so in a cell with a net moment it grows with the cell
T (K)    m, 576 spins  m, 1280 spins  m, 3840 spins  C (k_B a spin)  χ (μB/T a spin)  net moment / saturation  wavevector
0.00518  0.650         0.586          0.645          1.30            2.89             0.001                    0.5 0.5 0.5
0.00687  0.443         0.375          0.275          1.40            2.59             0.001                    0.5 0.5 0.4
0.00912  0.318         0.239          0.163          0.92            2.72             0.002                    0.5 0.5 0.4
0.0121   0.235         0.157          0.105          0.81            2.87             0.002                    0.5 0.417 0.8
0.0161   0.190         0.139          0.087          0.63            2.69             0.002                    0.5 0.417 0.9
0.0213   0.169         0.124          0.078          0.62            2.81             0.003                    0.438 0.417 0.7

Peaks in that Monte Carlo, polymorph S12
spins  peak of m's variance (K)  maximum of smoothed C (K)  its height (k_B a spin)
576    0.01                      0.00596                    1.12
1280   0.01                      0.00737                    1.20
3840   0.01                      0.0064                     1.40
peak of m's variance for 8 sets of couplings drawn from the fit's errors, each cooled through half as many temperatures, 576 spins (K): 0.01, 0.01, 0.01, 0.01, 0.01, 0.01, 0.01, 0.01
their standard deviation (K): 0.0
m at the lowest temperature (0.00518 K), from the smallest cell to the largest: 0.650, 0.586, 0.645
the largest cell's strongest wavevector at the 10 temperatures below the peak: 0.5 0.5 0.4 at 6; 0.5 0.5 0.5 at 3; 0.5 0.5 0.3 at 1
its highest m there: 0.645, too low to establish an order with one wavevector

The lowest order after its own relaxation in r²SCAN+U+D4, polymorph S12
state         atoms  volume (Å³ an atom)  space group  E (eV)        gap (eV)  moments (μB)
lowest order  26     32.136               P-1          -99845.63483  2.928     Er +3.00,-3.00



Our DFT code, the run with spin–orbit coupling, polymorph S12. Fully relativistic potentials give this energy a zero of its own.
r²SCAN+U gives a shell that isn't half full too little orbital moment, in an f shell by several times, so its orbital and total moments here are unreliable
Magnetization: |M| = 0.0000 μB,  M = (-0.0000, +0.0000, +0.0000) μB
E sigma→0 (E₀):  -99669.575300 eV
--- Hubbard shell moments (per corrected site; Tr N in electrons; μ in μ_B) ---
  shell 0 (Er): Tr N=10.9965  μ_S=(+2.9006, -0.0003, +0.0003)  μ_L=(+1.0444, -0.0065, +0.0057)  μ=(+3.9450, -0.0068, +0.0060)
  shell 1 (Er): Tr N=10.9965  μ_S=(-2.9006, +0.0003, -0.0003)  μ_L=(-1.0444, +0.0069, -0.0055)  μ=(-3.9450, +0.0072, -0.0058)

Our DFT code, high-frequency dielectric tensor by linear response in HSE06, polymorph S12, and the hybrid's share of exact exchange
  3.228    0.022   -0.039
  0.022    3.472   -0.081
 -0.039   -0.081    3.351
3 / trace = 3 / 10.051 = 0.298
Our DFT code warned that the k-mesh looks too coarse for this response.

On the last structure of an unfinished relaxation in r2SCAN+EpsX+D4, polymorph S12 (26 atoms, P-1, 32.136 Å³ an atom). The gaps are between the points of a coarse k-mesh, and so are upper limits
method and order                E (eV)        gap (eV)  net moment (μB)  moments (μB)
r2SCAN+EpsX+D4, lowest order    -99819.92803  5.642     0.0              Er +3.01,-3.01
r2SCAN+EpsX+D4, parallel spins  -99819.92795  5.641     6.0              Er +3.01,+3.01
HSE06+D4, lowest order          -99653.78996  3.875     0.0              Er +2.99,-2.99
that relaxation stopped before moving the cell or any atom, so this isn't the hybrid's own structure

The lowest order's own cell after that relaxation, and its moments over 0.3 μB, polymorph S12
a =   7.9187  -0.0260   0.0048  (Å; length 7.919)
b =  -0.0491   9.9948  -0.0110  (Å; length 9.995)
c =  -3.3708  -0.7931  10.5557  (Å; length 11.109)
element  fractional position   moment (μB)
Er       0.1665 0.3440 0.0761  +3.01
Er       0.8334 0.6561 0.9233  -3.01

### Limits

An order is the lowest only among the collinear ones that were tried, and on the one state of the open shells that they started from. Any temperature is for classical spins with fitted couplings. For an open f shell that isn't half filled, those leave out the shell's large anisotropy, and the temperature is no prediction.

## Charges and bonding of LiErAlPbBr9 in polymorph S12

It is one ordered structure, in space group P-1.

Bader's analysis divides space at the surfaces across which the electron density has no gradient, so that each nucleus has a basin. The basins were found in the density of all electrons, rebuilt from the projector-augmented waves, with the weights of Yu and Trinkle in critic2. The smooth valence density was then added up in them, since a grid can't resolve the cusps at the nuclei.

The cell has 26 atoms, and these vectors in Å, which fix the axes x, y and z and all fractional coordinates: a₁ = (7.8668, -0.0230, -0.0036); a₂ = (-0.0451, 9.9111, -0.0299); a₃ = (-3.3602, -0.8078, 10.4817). The 4f electrons of Er are kept in the core, so their levels, moments and transitions are left out. The density is that of r²SCAN+rVV10 in VASP at 600 eV, on a 3×3×2 mesh of k-points, and is tabulated on a grid of 144×180×192 points.

```
       N       E                     dE             d eps       ncg     rms          rms(c)
DAV:   1    -0.475389189811E+03   -0.47539E+03   -0.45175E+00  3345   0.112E+01    0.291E+00
DAV:   2    -0.475368487782E+03    0.20702E-01   -0.30762E-01  3960   0.272E+00    0.195E+00
DAV:   3    -0.475362447274E+03    0.60405E-02   -0.11576E-01  3825   0.140E+00    0.800E-01
DAV:   4    -0.475361188342E+03    0.12589E-02   -0.18018E-02  3900   0.464E-01    0.286E-01
DAV:   5    -0.475360987267E+03    0.20107E-03   -0.24536E-03  3750   0.163E-01    0.659E-02
DAV:   6    -0.475360968244E+03    0.19023E-04   -0.40257E-04  4065   0.858E-02    0.437E-02
DAV:   7    -0.475360962559E+03    0.56848E-05   -0.10652E-04  3090   0.371E-02    0.108E-02
DAV:   8    -0.475360962879E+03   -0.31989E-06   -0.95646E-06  1875   0.228E-02
   1 F= -.47536096E+03 E0= -.47536096E+03  d E =-.125762E-17
```

This is critic2's table, with the atoms in order of atomic number. Volumes are in bohr³, each of 0.14818 Å³. The last column has the valence electrons in each basin, and the columns cp, ncp and mult, which label the sites, aren't used. Nor are Pop and Lap, the sums of the whole density and its Laplacian, which the cusps spoil.

```
* Integrated atomic properties
# Integrable properties 1 to 4
# Id   cp   ncp   Name  Z   mult     Volume            Pop             Lap          electrons
  1    1    1      Li   3   --   2.80268234E+01  2.08754147E+00  3.52410990E-01  2.08766159E+00
  2    2    1      Li   3   --   2.80268234E+01  2.08754147E+00  3.52410990E-01  2.08766159E+00
  3    3    2      Al   13  --   3.74030666E+01  1.07812552E+01  4.61029259E-02  6.98635194E-01
  4    4    2      Al   13  --   3.74030666E+01  1.07812552E+01  4.61029259E-02  6.98635194E-01
  5    5    3      Br   35  --   2.74652884E+02  3.57313054E+01 -1.52930928E+00  7.74265192E+00
  6    6    4      Br   35  --   2.70027150E+02  6.20021994E+01 -1.98611447E+01  7.69623528E+00
  7    7    5      Br   35  --   2.89495577E+02  3.47779392E+01 -2.19153808E-01  7.75637157E+00
  8    8    6      Br   35  --   2.67733336E+02  3.44185213E+01 -4.15477116E+00  7.74307180E+00
  9    9    7      Br   35  --   2.68590687E+02  3.45035538E+01  1.35598384E+00  7.72596445E+00
  10   10   8      Br   35  --   2.50883207E+02  3.59553209E+01  1.41575375E+01  7.69505196E+00
  11   11   9      Br   35  --   2.54230103E+02  3.75565792E+01  9.11674286E+00  7.60874365E+00
  12   12   10     Br   35  --   2.56721153E+02  3.65621041E+01  9.29330544E-01  7.70947140E+00
  13   13   5      Br   35  --   2.89495577E+02  3.47779392E+01 -2.19153806E-01  7.75637157E+00
  14   14   6      Br   35  --   2.67733336E+02  3.44185213E+01 -4.15477116E+00  7.74307180E+00
  15   15   11     Br   35  --   2.89103527E+02  3.43768511E+01 -7.05399080E-01  7.71938372E+00
  16   16   8      Br   35  --   2.50883207E+02  3.59553209E+01  1.41575375E+01  7.69505196E+00
  17   17   9      Br   35  --   2.54230103E+02  3.75565792E+01  9.11674284E+00  7.60874365E+00
  18   18   10     Br   35  --   2.56721153E+02  3.65621041E+01  9.29330545E-01  7.70947140E+00
  19   19   7      Br   35  --   2.68590687E+02  3.45035538E+01  1.35598388E+00  7.72596445E+00
  20   20   3      Br   35  --   2.74652884E+02  3.57313054E+01 -1.52930928E+00  7.74265192E+00
  21   21   11     Br   35  --   2.89103527E+02  3.43768511E+01 -7.05399024E-01  7.71938372E+00
  22   22   4      Br   35  --   2.70027150E+02  6.20021994E+01 -1.98611447E+01  7.69623528E+00
  23   23   12     Er   68  --   1.02625835E+02  6.54698880E+01  2.62497144E-01  7.05114676E+00
  24   24   12     Er   68  --   1.02625835E+02  6.54698880E+01  2.62497144E-01  7.05114676E+00
  25   25   13     Pb   82  --   1.66934780E+02  7.92192826E+01  2.49172184E-01  1.47656108E+01
  26   26   13     Pb   82  --   1.66934780E+02  7.92192826E+01  2.49172184E-01  1.47656108E+01
------------------------------------------------------------------------------------------------
  Sum                            5.51285626E+03  1.00688468E+03 -1.06780945E-10  1.88000000E+02
```

critic2 took 9.1 s, reading the grids included, with 16 threads (Intel(R) Xeon(R) Processor).

The basins hold 188.000 of the cell's 188 valence electrons, and fill 816.92 of its 816.92 Å³. An atom's charge is the valence count that the calculation gives it, less the electrons N in its basin. Its radius is that of a sphere of the basin's volume.

| Site | Atoms | Fractional position | Valence | N | Charge (e) | Volume (Å³) | Radius (Å) |
| --- | --- | --- | --- | --- | --- | --- | --- |
| Li | 2 | 0.371 0.646 0.954 | 3 | 2.088 | +0.912 | 4.15 | 1.00 |
| Er | 2 | 0.168 0.344 0.077 | 9 | 7.051 | +1.949 | 15.21 | 1.54 |
| Al | 2 | 0.196 0.750 0.506 | 3 | 0.699 | +2.301 | 5.54 | 1.10 |
| Pb | 2 | 0.996 0.016 0.772 | 16 | 14.766 | +1.234 | 24.74 | 1.81 |
| Br1 | 2 | 0.452 0.519 0.161 | 7 | 7.743 | -0.743 | 40.70 | 2.13 |
| Br2 | 2 | 0.653 0.828 0.042 | 7 | 7.696 | -0.696 | 40.01 | 2.12 |
| Br3 | 2 | 0.247 0.528 0.503 | 7 | 7.756 | -0.756 | 42.90 | 2.17 |
| Br4 | 2 | 0.290 0.842 0.720 | 7 | 7.743 | -0.743 | 39.67 | 2.12 |
| Br5 | 2 | 0.901 0.813 0.420 | 7 | 7.726 | -0.726 | 39.80 | 2.12 |
| Br6 | 2 | 0.863 0.168 0.985 | 7 | 7.695 | -0.695 | 37.18 | 2.07 |
| Br7 | 2 | 0.250 0.221 0.296 | 7 | 7.609 | -0.609 | 37.67 | 2.08 |
| Br8 | 2 | 0.938 0.523 0.153 | 7 | 7.710 | -0.710 | 38.04 | 2.09 |
| Br9 | 2 | 0.650 0.141 0.611 | 7 | 7.719 | -0.719 | 42.84 | 2.17 |

For an error bar the charges were found again in r²SCAN with lighter settings: 500 eV, a 2×1×1 mesh, a grid of 108×144×160 points and no rVV10.

```
* Integrated atomic properties
# Integrable properties 1 to 4
# Id   cp   ncp   Name  Z   mult     Volume            Pop             Lap          electrons
  1    1    1      Li   3   --   2.82203991E+01  2.08852890E+00  3.68708531E-02  2.08810834E+00
  2    2    1      Li   3   --   2.82203991E+01  2.08852890E+00  3.68708531E-02  2.08810834E+00
  3    3    2      Al   13  --   3.77747307E+01  1.13190244E+01 -7.90797079E-01  7.03748763E-01
  4    4    2      Al   13  --   3.77747307E+01  1.13190244E+01 -7.90797079E-01  7.03748763E-01
  5    5    3      Br   35  --   2.74523049E+02  3.62257933E+01 -4.15387091E-01  7.74287833E+00
  6    6    4      Br   35  --   2.69590260E+02  3.41922503E+01 -7.80893164E-01  7.69681683E+00
  7    7    5      Br   35  --   2.89364322E+02  3.44509585E+01  5.14816188E-01  7.75412084E+00
  8    8    6      Br   35  --   2.67929878E+02  3.53542669E+01 -6.96284843E-02  7.74360257E+00
  9    9    7      Br   35  --   2.68547174E+02  3.74897776E+01  6.37382461E-01  7.72472084E+00
  10   10   8      Br   35  --   2.50842605E+02  3.43587765E+01  1.61666352E-01  7.69661020E+00
  11   11   9      Br   35  --   2.54220675E+02  3.47147995E+01  1.85513792E+00  7.60986999E+00
  12   12   10     Br   35  --   2.56782413E+02  3.43558895E+01  3.76718150E-01  7.70967690E+00
  13   13   5      Br   35  --   2.89364322E+02  3.44509585E+01  5.14816188E-01  7.75412084E+00
  14   14   6      Br   35  --   2.67929878E+02  3.53542669E+01 -6.96284844E-02  7.74360257E+00
  15   15   11     Br   35  --   2.88925195E+02  3.42090073E+01 -1.29674580E+00  7.71958241E+00
  16   16   8      Br   35  --   2.50842605E+02  3.43587765E+01  1.61666352E-01  7.69661020E+00
  17   17   9      Br   35  --   2.54220675E+02  3.47147995E+01  1.85513792E+00  7.60986999E+00
  18   18   10     Br   35  --   2.56782413E+02  3.43558895E+01  3.76718150E-01  7.70967690E+00
  19   19   7      Br   35  --   2.68547174E+02  3.74897776E+01  6.37382462E-01  7.72472084E+00
  20   20   3      Br   35  --   2.74523049E+02  3.62257933E+01 -4.15387090E-01  7.74287833E+00
  21   21   11     Br   35  --   2.88925195E+02  3.42090073E+01 -1.29674580E+00  7.71958241E+00
  22   22   4      Br   35  --   2.69590260E+02  3.41922503E+01 -7.80893164E-01  7.69681683E+00
  23   23   12     Er   68  --   1.02777007E+02  6.29089919E+01 -2.62411289E-01  7.05249062E+00
  24   24   12     Er   68  --   1.02777007E+02  6.29089919E+01 -2.62411289E-01  7.05249062E+00
  25   25   13     Pb   82  --   1.66930423E+02  7.40374486E+01  3.32709791E-02  1.47577757E+01
  26   26   13     Pb   82  --   1.66930423E+02  7.40374486E+01  3.32709790E-02  1.47577757E+01
------------------------------------------------------------------------------------------------
  Sum                            5.51285626E+03  9.31411026E+02 -1.47874907E-11  1.88000005E+02
```

critic2 took 5.0 s, reading the grids included, with 16 threads (Intel(R) Xeon(R) Processor).

Then they were found with those settings in the hybrid HSE06.

```
       N       E                     dE             d eps       ncg     rms          rms(c)
DAV:   1    -0.114841620330E+03   -0.11484E+03   -0.73971E+00   660   0.214E+01    0.847E+00
DAV:   2    -0.114799670158E+03    0.41950E-01   -0.21858E-01   750   0.236E+00    0.738E+00
DAV:   3    -0.114748631237E+03    0.51039E-01   -0.66645E-02   600   0.201E+00    0.578E+00
DAV:   4    -0.114731328035E+03    0.17303E-01   -0.28311E-02   660   0.127E+00    0.441E+00
DAV:   5    -0.114725538299E+03    0.57897E-02   -0.92242E-03   630   0.743E-01    0.328E+00
DAV:   6    -0.114723446437E+03    0.20919E-02   -0.29228E-03   540   0.436E-01    0.242E+00
DAV:   7    -0.114722643509E+03    0.80293E-03   -0.11285E-03   540   0.262E-01    0.178E+00
DAV:   8    -0.114722329377E+03    0.31413E-03   -0.46489E-04   480   0.178E-01    0.132E+00
DAV:   9    -0.114722204341E+03    0.12504E-03   -0.26238E-04   420   0.129E-01    0.982E-01
DAV:  10    -0.114722154513E+03    0.49828E-04   -0.15510E-04   420   0.113E-01    0.730E-01
DAV:  11    -0.114722138512E+03    0.16001E-04   -0.11931E-04   420   0.856E-02    0.542E-01
DAV:  12    -0.114722137493E+03    0.10185E-05   -0.89850E-05   420   0.816E-02    0.402E-01
DAV:  13    -0.114722139702E+03   -0.22080E-05   -0.53810E-05   420   0.681E-02    0.296E-01
DAV:  14    -0.114722143179E+03   -0.34771E-05   -0.35729E-05   420   0.644E-02
   1 F= -.11472214E+03 E0= -.11472214E+03  d E =-.948891E-62
```

```
* Integrated atomic properties
# Integrable properties 1 to 4
# Id   cp   ncp   Name  Z   mult     Volume            Pop             Lap          electrons
  1    1    1      Li   3   --   2.86679497E+01  2.09561032E+00  3.24635908E-01  2.09486694E+00
  2    2    1      Li   3   --   2.86679420E+01  2.09560973E+00  3.24665691E-01  2.09486679E+00
  3    3    2      Al   13  --   3.86234383E+01  1.13429826E+01 -7.77682225E-01  7.27211089E-01
  4    4    2      Al   13  --   3.86233839E+01  1.13429807E+01 -7.77689281E-01  7.27209232E-01
  5    5    3      Br   35  --   2.74277938E+02  3.62248196E+01 -6.75972917E-01  7.74100259E+00
  6    6    4      Br   35  --   2.69751928E+02  3.41971299E+01 -7.56849965E-01  7.70118493E+00
  7    7    5      Br   35  --   2.89023657E+02  3.44444046E+01  5.45268189E-01  7.74837808E+00
  8    8    6      Br   35  --   2.67996355E+02  3.53535398E+01 -8.69858861E-02  7.74311578E+00
  9    9    7      Br   35  --   2.68792808E+02  3.74897376E+01  7.43623331E-01  7.72550677E+00
  10   10   8      Br   35  --   2.51227110E+02  3.43659953E+01  1.39319476E-01  7.70316086E+00
  11   11   9      Br   35  --   2.54633391E+02  3.47225884E+01  1.77423908E+00  7.61777897E+00
  12   12   10     Br   35  --   2.56795435E+02  3.43559064E+01  2.79621653E-01  7.70900832E+00
  13   13   5      Br   35  --   2.89023751E+02  3.44444044E+01  5.45315100E-01  7.74837698E+00
  14   14   6      Br   35  --   2.67996443E+02  3.53535376E+01 -8.69977752E-02  7.74311594E+00
  15   15   11     Br   35  --   2.89201194E+02  3.42083134E+01 -1.31341961E+00  7.71995288E+00
  16   16   8      Br   35  --   2.51227058E+02  3.43659961E+01  1.39307511E-01  7.70316114E+00
  17   17   9      Br   35  --   2.54633407E+02  3.47225889E+01  1.77423672E+00  7.61777847E+00
  18   18   10     Br   35  --   2.56795427E+02  3.43559073E+01  2.79600945E-01  7.70900991E+00
  19   19   7      Br   35  --   2.68792929E+02  3.74897368E+01  7.43620367E-01  7.72550710E+00
  20   20   3      Br   35  --   2.74277972E+02  3.62248199E+01 -6.75591774E-01  7.74100464E+00
  21   21   11     Br   35  --   2.89201082E+02  3.42083143E+01 -1.31342261E+00  7.71995117E+00
  22   22   4      Br   35  --   2.69751994E+02  3.41971307E+01 -7.56853927E-01  7.70118562E+00
  23   23   12     Er   68  --   1.02851076E+02  6.29016573E+01 -2.70504077E-01  7.04513952E+00
  24   24   12     Er   68  --   1.02851123E+02  6.29016585E+01 -2.70506381E-01  7.04514022E+00
  25   25   13     Pb   82  --   1.64585729E+02  7.40031970E+01  7.45128807E-02  1.47236952E+01
  26   26   13     Pb   82  --   1.64585738E+02  7.40031992E+01  7.45095774E-02  1.47236955E+01
------------------------------------------------------------------------------------------------
  Sum                            5.51285626E+03  9.31411766E+02 -5.95315464E-12  1.88000005E+02
```

The error bar is the root of the sum of the squares of the two changes in each element's mean. It covers the settings and the choice between these two functionals, and not the choice of how to divide space.

| Element | First run (e) | Lighter settings (e) | HSE06 (e) | ± |
| --- | --- | --- | --- | --- |
| Li | +0.912 | +0.912 | +0.905 | 0.007 |
| Er | +1.949 | +1.947 | +1.955 | 0.008 |
| Al | +2.301 | +2.296 | +2.273 | 0.024 |
| Pb | +1.234 | +1.242 | +1.276 | 0.035 |
| Br | -0.711 | -0.711 | -0.712 | 0.001 |

Hirshfeld's rule divides space otherwise. It shares the density at each point among the atoms in proportion to their free, neutral densities, and usually gives smaller charges. Here it was applied to the smooth valence density of the first run.

```
* Integrated atomic properties
# Integrable properties 1 to 4
# Id   cp   ncp   Name  Z   mult     Volume            Pop             Lap          electrons
  1    1    1      Li   3   --   1.25663080E+02  2.91454196E+00  1.77556354E+00  2.88412899E+00
  2    2    1      Li   3   --   1.25663080E+02  2.91454196E+00  1.77556354E+00  2.88412899E+00
  3    3    2      Al   13  --   1.79892300E+02  1.28349901E+01  2.83921848E+00  2.73805396E+00
  4    4    2      Al   13  --   1.79892300E+02  1.28349901E+01  2.83921848E+00  2.73805396E+00
  5    5    3      Br   35  --   2.20525364E+02  3.51498793E+01 -1.04526884E+00  7.17117225E+00
  6    6    4      Br   35  --   2.19404066E+02  6.14924647E+01 -1.06909383E+00  7.19198139E+00
  7    7    5      Br   35  --   2.40029594E+02  3.41672810E+01 -8.26531243E-01  7.14941257E+00
  8    8    6      Br   35  --   2.12915358E+02  3.37600023E+01 -1.07835315E+00  7.09158286E+00
  9    9    7      Br   35  --   2.23822733E+02  3.38785513E+01 -9.50026820E-01  7.10659551E+00
  10   10   8      Br   35  --   2.00117252E+02  3.54092605E+01 -1.06688637E+00  7.15617054E+00
  11   11   9      Br   35  --   2.12937118E+02  3.71189775E+01 -7.88053366E-01  7.17288836E+00
  12   12   10     Br   35  --   2.05456360E+02  3.59799209E+01 -1.08585987E+00  7.13234028E+00
  13   13   5      Br   35  --   2.40029594E+02  3.41672810E+01 -8.26531243E-01  7.14941257E+00
  14   14   6      Br   35  --   2.12915358E+02  3.37600023E+01 -1.07835315E+00  7.09158286E+00
  15   15   11     Br   35  --   2.41220171E+02  3.37630836E+01 -9.12053565E-01  7.11097002E+00
  16   16   8      Br   35  --   2.00117252E+02  3.54092605E+01 -1.06688637E+00  7.15617054E+00
  17   17   9      Br   35  --   2.12937118E+02  3.71189775E+01 -7.88053366E-01  7.17288836E+00
  18   18   10     Br   35  --   2.05456360E+02  3.59799209E+01 -1.08585987E+00  7.13234028E+00
  19   19   7      Br   35  --   2.23822733E+02  3.38785513E+01 -9.50026820E-01  7.10659551E+00
  20   20   3      Br   35  --   2.20525364E+02  3.51498793E+01 -1.04526884E+00  7.17117225E+00
  21   21   11     Br   35  --   2.41220171E+02  3.37630836E+01 -9.12053565E-01  7.11097002E+00
  22   22   4      Br   35  --   2.19404066E+02  6.14924647E+01 -1.06909383E+00  7.19198139E+00
  23   23   12     Er   68  --   2.26601658E+02  6.69535176E+01  2.63361321E+00  8.54137369E+00
  24   24   12     Er   68  --   2.26601658E+02  6.69535176E+01  2.63361321E+00  8.54137369E+00
  25   25   13     Pb   82  --   2.47843075E+02  8.00198711E+01  1.57373182E+00  1.55533296E+01
  26   26   13     Pb   82  --   2.47843075E+02  8.00198711E+01  1.57373182E+00  1.55533296E+01
------------------------------------------------------------------------------------------------
  Sum                            5.51285626E+03  1.00688468E+03 -4.50611215E-09  1.88000000E+02
```

critic2 took 17.2 s, reading the grids included, with 16 threads (Intel(R) Xeon(R) Processor).

| Element | Valence | Mean N | Hirshfeld charge (e) | Bader charge (e) |
| --- | --- | --- | --- | --- |
| Li | 3 | 2.884 | +0.116 | +0.912 |
| Er | 9 | 8.541 | +0.459 | +1.949 |
| Al | 3 | 2.738 | +0.262 | +2.301 |
| Pb | 16 | 15.553 | +0.447 | +1.234 |
| Br | 7 | 7.143 | -0.143 | -0.711 |

The nominal charges are oxidation states that were assumed with the composition, and not calculated, so they need not be this structure's. Against them the mean Bader charges are Li +0.91 for +1 (91%), Er +1.95 for +3 (65%), Al +2.30 for +3 (77%), Pb +1.23 for +2 (62%) and Br -0.71 for -1 (71%).

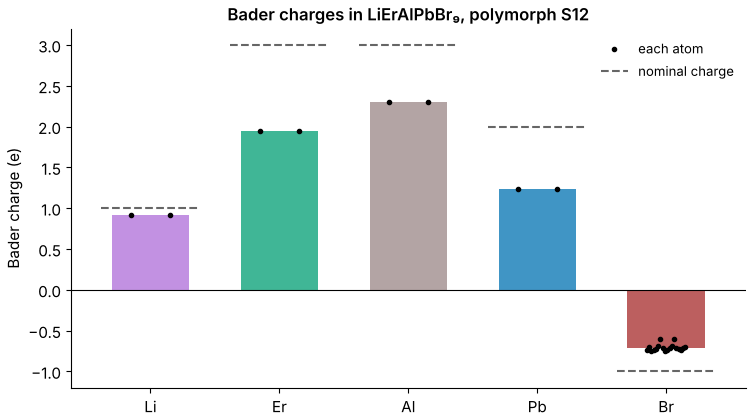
The Bader charge of each atom (dots) and each element's mean (bars), with the assumed nominal charges (dashed).

Neighbours are pairs with no third atom in the sphere that they span, and within 1.2 times either atom's nearest distance, with each distance scaled by the two covalent radii. A contact with under a fifth of the density of the densest one between the same elements is left out, as is one whose line dips twice. Along each pair's straight line the density of all electrons was interpolated, and its least value found. That lies close to the bond critical point of an unbent bond. It is low where closed shells touch, and higher where electrons are shared. Its place divides the distance into two radii.

| Pair | Distance (Å) | In the cell | Least density (e/Å³) | First radius (Å) | Second radius (Å) |
| --- | --- | --- | --- | --- | --- |
| Al–Br3 | 2.240 | 2 | 0.483 | 0.83 | 1.41 |
| Al–Br9 | 2.329 | 2 | 0.402 | 0.84 | 1.49 |
| Al–Br5 | 2.340 | 2 | 0.394 | 0.84 | 1.50 |
| Al–Br4 | 2.356 | 2 | 0.377 | 0.85 | 1.51 |
| Er–Br7 | 2.697 | 2 | 0.361 | 1.29 | 1.40 |
| Er–Br1 | 2.698 | 2 | 0.364 | 1.27 | 1.43 |
| Er–Br2 | 2.728 | 2 | 0.341 | 1.28 | 1.45 |
| Er–Br8 | 2.802 | 2 | 0.289 | 1.32 | 1.49 |
| Er–Br6 | 2.835 | 2 | 0.270 | 1.33 | 1.50 |
| Er–Br8 | 2.844 | 2 | 0.266 | 1.34 | 1.51 |
| Pb–Br7 | 2.934 | 2 | 0.250 | 1.41 | 1.53 |
| Pb–Br4 | 3.065 | 2 | 0.193 | 1.47 | 1.59 |
| Pb–Br9 | 3.088 | 2 | 0.187 | 1.48 | 1.61 |
| Pb–Br5 | 3.099 | 2 | 0.185 | 1.49 | 1.61 |
| Pb–Br6 | 3.140 | 2 | 0.166 | 1.54 | 1.60 |
| Pb–Br2 | 3.203 | 2 | 0.148 | 1.57 | 1.63 |
| Pb–Br6 | 3.266 | 2 | 0.132 | 1.57 | 1.70 |
| Li–Br1 | 2.607 | 2 | 0.092 | 0.83 | 1.77 |
| Li–Br1 | 2.650 | 2 | 0.084 | 0.85 | 1.80 |
| Li–Br2 | 2.734 | 2 | 0.066 | 0.87 | 1.86 |
| Li–Br6 | 2.804 | 2 | 0.055 | 0.90 | 1.91 |
| Li–Br8 | 2.827 | 2 | 0.054 | 0.90 | 1.92 |
| Li–Er | 3.745 | 2 | 0.047 | 1.01 | 2.73 |

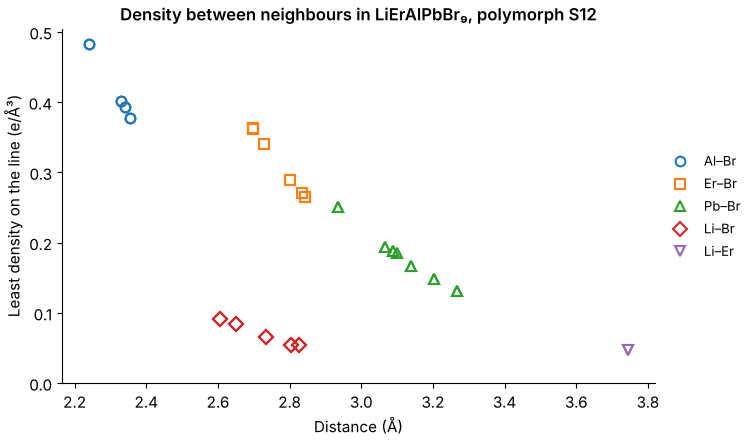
The least electron density on the straight line between each pair of neighbours, against their distance.

This is the density in e/Å³ along the densest contact of each pair of elements, against the share of the way from the first atom to the second.

| Share | Al–Br, 2.24 Å | Er–Br, 2.70 Å | Pb–Br, 2.93 Å | Li–Br, 2.61 Å | Li–Er, 3.74 Å |
| --- | --- | --- | --- | --- | --- |
| 0.15 | 13.4 | 26.3 | 20 | 1.54 | 0.32 |
| 0.20 | 4.24 | 8.29 | 8.08 | 0.464 | 0.0802 |
| 0.25 | 1.42 | 3.85 | 3.14 | 0.167 | 0.048 |
| 0.30 | 0.651 | 1.85 | 1.32 | 0.0964 | 0.0491 |
| 0.35 | 0.488 | 0.908 | 0.639 | 0.0975 | 0.0551 |
| 0.40 | 0.504 | 0.508 | 0.368 | 0.128 | 0.0624 |
| 0.45 | 0.58 | 0.375 | 0.266 | 0.181 | 0.0686 |
| 0.50 | 0.695 | 0.376 | 0.254 | 0.265 | 0.0745 |
| 0.55 | 0.851 | 0.458 | 0.303 | 0.391 | 0.081 |
| 0.60 | 1.05 | 0.615 | 0.417 | 0.582 | 0.0956 |
| 0.65 | 1.32 | 0.859 | 0.618 | 0.855 | 0.142 |
| 0.70 | 1.77 | 1.2 | 0.931 | 1.24 | 0.308 |
| 0.75 | 3.09 | 1.76 | 1.41 | 1.9 | 0.862 |
| 0.80 | 8.82 | 3.64 | 2.6 | 4.24 | 2.52 |
| 0.85 | 33.5 | 14.6 | 9.66 | 17.2 | 7.21 |

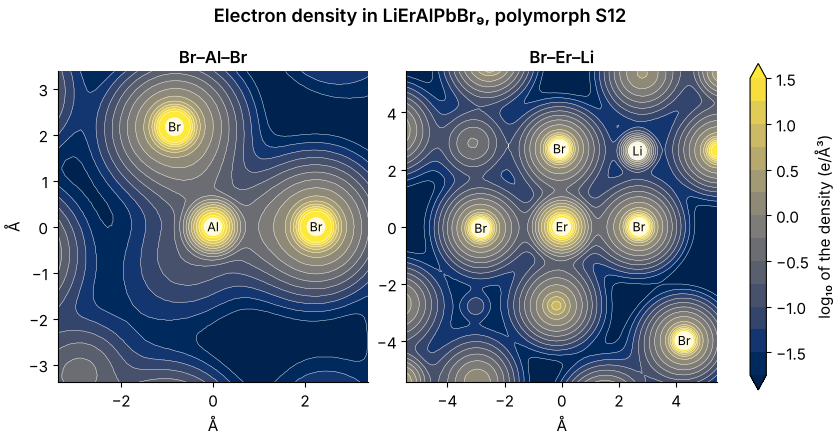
The density of all electrons in planes through Br–Al–Br and Br–Er–Li, with contours a quarter of a decade apart. Atoms within 0.35 Å of a plane are labelled.

The electron localisation function, ELF, is near 1 where electrons pair, 0.5 in a uniform gas, and near 0 between closed shells. It was found from the smooth valence orbitals on a grid of 48×60×70 points, so it is only qualitative near a nucleus, and means nothing inside the cores. These are its values along the same lines.

| Share | Al–Br | Er–Br | Pb–Br | Li–Br | Li–Er |
| --- | --- | --- | --- | --- | --- |
| 0.25 | 0.53 | 0.31 | 0.23 | 0.03 | 0.02 |
| 0.30 | 0.72 | 0.34 | 0.37 | 0.02 | 0.04 |
| 0.35 | 0.81 | 0.30 | 0.39 | 0.06 | 0.07 |
| 0.40 | 0.85 | 0.24 | 0.27 | 0.38 | 0.08 |
| 0.45 | 0.86 | 0.26 | 0.20 | 0.71 | 0.08 |
| 0.50 | 0.87 | 0.44 | 0.28 | 0.82 | 0.08 |
| 0.55 | 0.86 | 0.68 | 0.50 | 0.86 | 0.07 |
| 0.60 | 0.85 | 0.82 | 0.72 | 0.88 | 0.05 |
| 0.65 | 0.83 | 0.86 | 0.83 | 0.89 | 0.05 |
| 0.70 | 0.80 | 0.87 | 0.86 | 0.88 | 0.13 |
| 0.75 | 0.73 | 0.84 | 0.86 | 0.86 | 0.29 |

| Pair | Mean ELF where the density is least |
| --- | --- |
| Al–Br | 0.83 |
| Er–Br | 0.28 |
| Pb–Br | 0.18 |
| Li–Br | 0.02 |
| Li–Er | 0.03 |

Only the outer shell of Al counts in this ELF, which raises it beside that element even where a bond is ionic. A high value there doesn't show covalent bonding.

Its maxima above 0.6 that lie over 0.45 Å from every nucleus mark bonding pairs, lone pairs, or the closed outer shell of an anion or a cation. One this close to a heavy atom can lie inside its core. In a void with almost no density the function is unreliable. Those over 0.5 Å beyond the nearest atom's covalent radius aren't listed. This is the highest beside each site.

| Nearest site | ELF | Fractional position | Distance (Å) | Next nearest | Its distance (Å) |
| --- | --- | --- | --- | --- | --- |
| Br4 | 0.91 | 0.375 0.900 0.729 | 0.86 | Al | 2.74 |
| Br5 | 0.91 | 0.167 0.250 0.614 | 0.81 | Al | 2.76 |
| Br9 | 0.91 | 0.625 0.200 0.657 | 0.81 | Al | 2.67 |
| Br3 | 0.91 | 0.750 0.500 0.429 | 0.81 | Al | 2.63 |
| Br8 | 0.91 | 0.958 0.550 0.229 | 0.83 | Br3 | 3.21 |
| Br1 | 0.91 | 0.479 0.567 0.229 | 0.82 | Li | 3.05 |
| Br7 | 0.90 | 0.646 0.800 0.671 | 0.82 | Br4 | 3.03 |
| Br2 | 0.90 | 0.375 0.100 0.000 | 0.87 | Li | 3.12 |
| Br6 | 0.90 | 0.771 0.217 0.971 | 0.86 | Li | 2.05 |

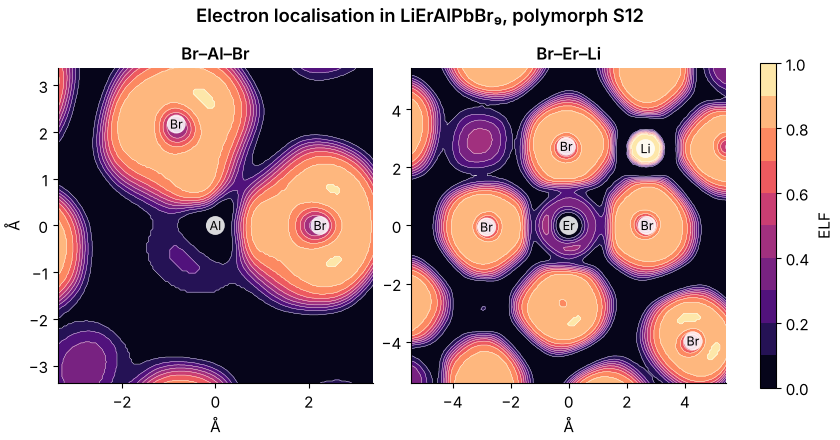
The electron localisation function of the valence electrons in planes through Br–Al–Br and Br–Er–Li. Atoms within 0.35 Å of a plane are labelled, and values inside their cores mean nothing. Any specks or ragged edges where the density is low are numerical noise.

VASP averages an electron's electrostatic energy in the smooth density over a small sphere round each nucleus. Between atoms of one element, a lower energy tends to bind the core electrons more tightly. It isn't a core level, which also feels exchange and correlation, and the true shape of the atom's own shells inside its sphere. So calculated core levels can split by more or less. These are VASP's values in eV, with the atoms in order of atomic number.

```
 average (electrostatic) potential at core
       1 -45.2659       2 -45.2659       3 -82.9173       4 -82.9173       5 -69.0202
       6 -69.1169       7 -68.6141       8 -69.5693       9 -69.4692      10 -69.5555
      11 -69.1145      12 -69.4579      13 -68.6141      14 -69.5693      15 -69.3615
      16 -69.5555      17 -69.1145      18 -69.4579      19 -69.4692      20 -69.0202
      21 -69.3615      22 -69.1169      23 -41.9275      24 -41.9275      25 -61.0258
      26 -61.0258
```

| Site | Energy at the core (eV) | Below the element's mean (eV) | Madelung potential of the Bader charges (V) | Of the nominal charges (V) |
| --- | --- | --- | --- | --- |
| Li | -45.266 | 0.00 | -7.06 | -8.42 |
| Er | -41.928 | 0.00 | -12.32 | -18.74 |
| Al | -82.917 | 0.00 | -17.46 | -23.20 |
| Pb | -61.026 | 0.00 | -8.26 | -12.81 |
| Br1 | -69.020 | -0.23 | +7.03 | +9.07 |
| Br2 | -69.117 | -0.14 | +5.92 | +8.71 |
| Br3 | -68.614 | -0.64 | +6.26 | +7.70 |
| Br4 | -69.569 | +0.32 | +7.52 | +9.88 |
| Br5 | -69.469 | +0.22 | +7.12 | +9.67 |
| Br6 | -69.555 | +0.30 | +7.11 | +10.71 |
| Br7 | -69.115 | -0.14 | +5.07 | +8.41 |
| Br8 | -69.458 | +0.20 | +8.19 | +11.76 |
| Br9 | -69.362 | +0.11 | +6.47 | +8.74 |

The Madelung potentials are Ewald sums over point charges at the other nuclei. A higher one binds electrons more tightly, but it leaves out the atom's own charge and the shapes of its neighbours, so it need not follow small shifts. Their energy, E = ½ Σ qV, is -4.77 eV per atom with the Bader charges and -9.40 with the nominal ones.

## Thermal expansion and heat capacity of polymorph S12

The phonons here are calculated in the learned interatomic potential that was used for the structure search.

A harmonic crystal doesn't expand. A real one does because its frequencies change with strain, so that straining it can lower the phonons' free energy at the cost of some elastic energy. Two routes are taken. The first expands to first order about the static structure, which gives every direction. The second finds the least of the free energy over several volumes, which also gives the bulk modulus against temperature, but it keeps the static shape of the cell at each volume. Neither includes the change of frequency that the phonons' own amplitudes bring.

### Polymorph S12

The structure (P-1, 26 atoms) was taken from DFT and relaxed again in the learned potential, since phonons need a structure at rest in the forces that are used. Its volume went from 31.420 to 31.124 Å³ per atom, a change of −0.9%, and the furthest that an atom moved within the cell was 0.040 Å. The conventional cell is then a = 7.845, b = 9.883 and c = 10.992 Å, with α = 94.1°, β = 107.8° and γ = 90.1°.

The force constants come from moving each of the 26 atoms of the primitive cell by ±0.02 Å along three axes, in a supercell of 182 atoms whose shortest repeat is 18.5 Å. On a mesh of 10×8×8 wave vectors, which avoids Γ, the frequencies reach 14.13 THz and average 3.77 THz. The lowest is 0.01 THz, so none on this mesh is imaginary.



The mesh's modes are spread as follows, per atom of the crystal. Each mode is divided among the elements by their shares of its kinetic energy.

| Frequency (THz) | All | Li | Al | Br | Er | Pb |
| --- | --- | --- | --- | --- | --- | --- |
| 0.00 to 0.47 | 0.0355 | 0.0002 | 0.0009 | 0.0223 | 0.0046 | 0.0075 |
| 0.47 to 0.94 | 0.2183 | 0.0008 | 0.0050 | 0.1511 | 0.0222 | 0.0390 |
| 0.94 to 1.41 | 0.2939 | 0.0016 | 0.0063 | 0.2085 | 0.0258 | 0.0516 |
| 1.41 to 1.88 | 0.3954 | 0.0046 | 0.0045 | 0.2950 | 0.0355 | 0.0558 |
| 1.88 to 2.36 | 0.3049 | 0.0015 | 0.0056 | 0.2483 | 0.0208 | 0.0287 |
| 2.36 to 2.83 | 0.2175 | 0.0017 | 0.0030 | 0.1786 | 0.0168 | 0.0175 |
| 2.83 to 3.30 | 0.2326 | 0.0012 | 0.0049 | 0.2098 | 0.0060 | 0.0107 |
| 3.30 to 3.77 | 0.1862 | 0.0007 | 0.0080 | 0.1678 | 0.0009 | 0.0087 |
| 3.77 to 4.24 | 0.2696 | 0.0062 | 0.0031 | 0.2471 | 0.0059 | 0.0073 |
| 4.24 to 4.71 | 0.0440 | 0.0051 | 0.0000 | 0.0317 | 0.0070 | 0.0002 |
| 4.71 to 5.18 | 0.1099 | 0.0146 | 0.0000 | 0.0743 | 0.0203 | 0.0007 |
| 5.18 to 5.65 | 0.1456 | 0.0111 | 0.0001 | 0.0914 | 0.0416 | 0.0014 |
| 5.65 to 6.13 | 0.0448 | 0.0200 | 0.0001 | 0.0140 | 0.0105 | 0.0003 |
| 6.13 to 6.60 | 0.1020 | 0.0188 | 0.0007 | 0.0800 | 0.0024 | 0.0002 |
| 6.60 to 7.07 | 0.0911 | 0.0726 | 0.0003 | 0.0106 | 0.0070 | 0.0006 |
| 7.07 to 7.54 | 0.0011 | 0.0008 | 0.0000 | 0.0002 | 0.0001 | 0.0000 |
| 7.54 to 8.01 | 0.0195 | 0.0172 | 0.0001 | 0.0013 | 0.0008 | 0.0000 |
| 8.01 to 8.48 | 0.0575 | 0.0510 | 0.0003 | 0.0038 | 0.0022 | 0.0001 |
| 10.37 to 10.84 | 0.0010 | 0.0000 | 0.0008 | 0.0002 | 0.0000 | 0.0000 |
| 10.84 to 11.31 | 0.0760 | 0.0005 | 0.0612 | 0.0139 | 0.0000 | 0.0002 |
| 11.31 to 11.78 | 0.0769 | 0.0004 | 0.0626 | 0.0137 | 0.0000 | 0.0002 |
| 13.67 to 14.14 | 0.0769 | 0.0001 | 0.0634 | 0.0134 | 0.0000 | 0.0000 |

#### Heat capacity and entropy

With x = hν/kT, a mode adds k·x²eˣ/(eˣ − 1)² to the heat capacity, k[x/(eˣ − 1) − ln(1 − e⁻ˣ)] to the entropy, and hν/2 + kT ln(1 − e⁻ˣ) to the free energy. These are averaged over the mesh, and given per atom. The mean square frequency is 23.48 THz², which corresponds to a Debye temperature of (h/k)·√(5⟨ν²⟩/3) = 300 K.

| T (K) | Free energy (meV) | Energy (meV) | Entropy (k) | Cv (k) | Cv (J/(g K)) |
| --- | --- | --- | --- | --- | --- |
| 0 | 23.42 | 23.42 | 0.0000 | 0.0000 | 0.0000 |
| 30 | 22.87 | 24.42 | 0.5983 | 0.9528 | 0.0913 |
| 40 | 22.22 | 25.39 | 0.9186 | 1.2784 | 0.1226 |
| 50 | 21.29 | 26.60 | 1.2333 | 1.5419 | 0.1478 |
| 75 | 17.84 | 30.46 | 1.9528 | 1.9981 | 0.1915 |
| 100 | 12.95 | 35.09 | 2.5686 | 2.2746 | 0.2181 |
| 125 | 6.84 | 40.19 | 3.0968 | 2.4541 | 0.2353 |
| 150 | −0.34 | 45.62 | 3.5557 | 2.5769 | 0.2470 |
| 200 | −17.37 | 57.08 | 4.3200 | 2.7282 | 0.2615 |
| 250 | −37.36 | 69.04 | 4.9388 | 2.8129 | 0.2697 |
| 300 | −59.79 | 81.28 | 5.4565 | 2.8642 | 0.2746 |
| 350 | −84.28 | 93.69 | 5.9007 | 2.8972 | 0.2777 |
| 400 | −110.55 | 106.23 | 6.2891 | 2.9197 | 0.2799 |
| 450 | −138.41 | 118.84 | 6.6340 | 2.9355 | 0.2814 |
| 500 | −167.67 | 131.52 | 6.9439 | 2.9471 | 0.2825 |
| 600 | −229.90 | 156.99 | 7.4827 | 2.9625 | 0.2840 |
| 700 | −296.40 | 182.56 | 7.9401 | 2.9720 | 0.2849 |
| 800 | −366.57 | 208.20 | 8.3374 | 2.9783 | 0.2855 |
| 900 | −439.96 | 233.88 | 8.6885 | 2.9826 | 0.2859 |
| 1000 | −516.21 | 259.60 | 9.0029 | 2.9857 | 0.2862 |

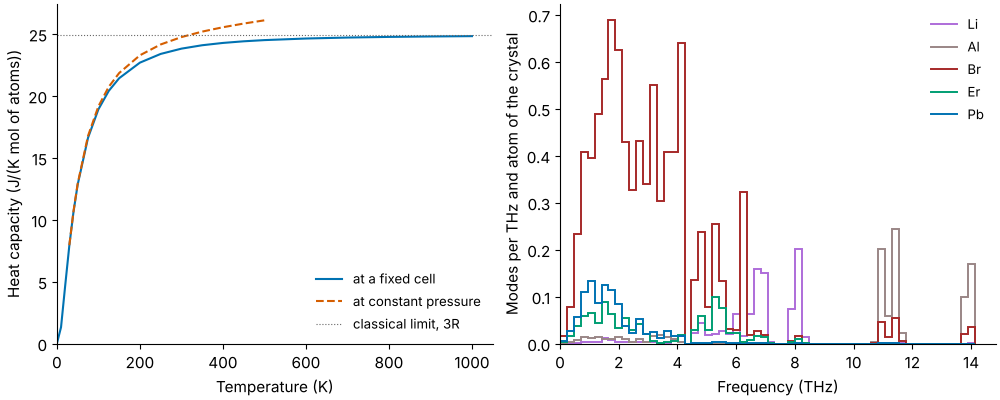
The lattice's heat capacity in S12 (left), and the density of the phonons from which it comes, divided among the elements by their shares of each mode's kinetic energy (right). The curve at constant pressure ends before the strain from warming passes 1.7% in the mean or 3% in one direction.

#### Stiffness

The cell was strained by ±0.6% in each of the six Voigt directions, with shears as engineering strains, and its atoms were relaxed each time. x, y and z are the Cartesian axes in which the conventional cell's unit vectors are a = (1.000, 0.000, −0.001), b = (−0.001, 1.000, 0.000), c = (−0.305, −0.072, 0.950). Stresses are in GPa, and positive in tension.

| Strain | xx | yy | zz | yz | xz | xy | Energy (meV/atom) | Largest shift (Å) |
| --- | --- | --- | --- | --- | --- | --- | --- | --- |
| +xx | 0.136 | 0.053 | 0.057 | −0.008 | 0.001 | −0.002 | 0.081 | 0.019 |
| −xx | −0.149 | −0.056 | −0.058 | 0.007 | −0.001 | 0.003 | 0.089 | 0.019 |
| +yy | 0.053 | 0.155 | 0.052 | −0.010 | −0.009 | 0.012 | 0.096 | 0.025 |
| −yy | −0.057 | −0.168 | −0.058 | 0.011 | 0.009 | −0.013 | 0.100 | 0.023 |
| +zz | 0.055 | 0.054 | 0.132 | −0.008 | −0.002 | −0.006 | 0.081 | 0.016 |
| −zz | −0.061 | −0.057 | −0.140 | 0.009 | 0.000 | 0.005 | 0.081 | 0.017 |
| +yz | −0.008 | −0.011 | −0.009 | 0.039 | 0.000 | −0.007 | 0.022 | 0.011 |
| −yz | 0.007 | 0.009 | 0.008 | −0.038 | 0.001 | 0.007 | 0.026 | 0.011 |
| +xz | 0.001 | −0.009 | −0.001 | 0.000 | 0.030 | −0.004 | 0.021 | 0.013 |
| −xz | −0.001 | 0.008 | −0.001 | 0.001 | −0.031 | 0.004 | 0.018 | 0.013 |
| +xy | −0.003 | 0.012 | −0.006 | −0.007 | −0.004 | 0.035 | 0.024 | 0.013 |
| −xy | 0.001 | −0.013 | 0.005 | 0.007 | 0.004 | −0.035 | 0.020 | 0.014 |

Each column of the stiffness is the difference between two such stresses over 0.012. So C₁₁ = (0.136 − (−0.149))/0.012 = 23.8 GPa. Making the matrix symmetric and giving it the relaxed structure's symmetry changes no entry by more than 0.1 GPa.

| C (GPa) | xx | yy | zz | yz | xz | xy |
| --- | --- | --- | --- | --- | --- | --- |
| xx | 23.8 | 9.2 | 9.6 | −1.3 | 0.1 | −0.4 |
| yy | 9.2 | 26.9 | 9.2 | −1.8 | −1.4 | 2.1 |
| zz | 9.6 | 9.2 | 22.7 | −1.5 | −0.1 | −0.9 |
| yz | −1.3 | −1.8 | −1.5 | 6.4 | −0.1 | −1.1 |
| xz | 0.1 | −1.4 | −0.1 | −0.1 | 5.1 | −0.7 |
| xy | −0.4 | 2.1 | −0.9 | −1.1 | −0.7 | 5.8 |

Its least eigenvalue is 4.3 GPa, so it resists every strain. Its inverse is the compliance S, and one over the sum of S's upper left nine entries is the static bulk modulus under even pressure, 13.9 GPa.

#### Grüneisen parameters

The force constants were calculated again in each of the twelve strained cells. A mode with eigenvector e and angular frequency ω then has γᵢ = −⟨e|∂D/∂εᵢ|e⟩/(2ω²) = −∂ln ω/∂εᵢ, where D is the dynamical matrix, and its volume parameter is the mean of γ along x, y and z. The optical modes at Γ are these. Modes within 0.005 THz share their mean. No separate long-range electric term is added to the phonons, so the splitting of longitudinal from transverse optical modes is missing at Γ and rough near it.

| Mode | THz | Mostly | γ xx | γ yy | γ zz | γ volume |
| --- | --- | --- | --- | --- | --- | --- |
| 4 | 0.54 | Br 94% | −0.76 | 10.56 | 1.88 | 3.89 |
| 5 | 0.75 | Br 83% | 0.49 | 0.95 | −0.67 | 0.26 |
| 6 | 0.76 | Br 78% | 0.49 | 0.95 | −0.67 | 0.26 |
| 7 | 0.89 | Br 65% | 0.17 | 1.61 | 2.04 | 1.27 |
| 8 | 0.98 | Pb 56% | 1.73 | 2.18 | 1.41 | 1.77 |
| 9 | 0.99 | Br 76% | 1.73 | 2.18 | 1.41 | 1.77 |
| 10 | 1.03 | Br 77% | 1.78 | 3.65 | 0.49 | 1.97 |
| 11 | 1.13 | Pb 59% | 0.29 | 2.97 | 1.00 | 1.42 |
| 12 | 1.37 | Br 88% | 2.01 | 2.00 | 1.59 | 1.87 |
| 13 | 1.37 | Br 70% | 2.41 | 2.60 | 1.98 | 2.33 |
| 14 | 1.40 | Br 83% | 2.48 | 2.13 | 0.71 | 1.78 |
| 15 | 1.45 | Br 67% | 0.23 | −0.26 | 0.90 | 0.29 |
| 16 | 1.48 | Br 48% | 1.20 | 3.27 | 1.86 | 2.11 |
| 17 | 1.55 | Br 75% | 2.07 | 2.91 | 1.13 | 2.04 |
| 18 | 1.57 | Br 77% | 2.28 | 1.18 | 1.15 | 1.54 |
| 19 | 1.58 | Br 67% | 0.80 | 2.10 | 0.15 | 1.01 |
| 20 | 1.66 | Br 69% | 1.86 | 2.63 | 1.29 | 1.93 |
| 21 | 1.69 | Br 86% | 1.63 | 2.36 | 1.79 | 1.92 |
| 22 | 1.69 | Br 94% | 1.63 | 2.36 | 1.79 | 1.92 |
| 23 | 1.76 | Br 86% | 1.86 | 1.76 | 2.12 | 1.91 |
| 24 | 1.81 | Br 76% | 2.34 | 2.02 | 2.63 | 2.33 |
| 25 | 1.88 | Br 80% | 1.20 | 1.77 | 2.15 | 1.71 |
| 26 | 1.96 | Br 71% | 1.43 | 0.78 | 1.24 | 1.15 |
| 27 | 1.96 | Br 79% | 1.43 | 0.78 | 1.24 | 1.15 |
| 28 | 1.99 | Br 94% | 0.90 | 0.88 | 1.77 | 1.18 |
| 29 | 2.00 | Br 92% | 1.40 | 1.20 | 1.50 | 1.37 |
| 30 | 2.09 | Br 81% | 1.25 | 1.56 | 1.67 | 1.49 |
| 31 | 2.22 | Br 66% | 1.27 | 1.19 | 1.39 | 1.28 |
| 32 | 2.31 | Br 70% | 0.53 | 0.05 | 1.04 | 0.54 |
| 33 | 2.33 | Br 91% | 1.41 | 0.83 | 1.40 | 1.22 |
| 34 | 2.53 | Br 91% | 1.28 | 1.55 | 0.78 | 1.21 |
| 35 | 2.57 | Br 92% | 1.22 | 1.13 | 1.60 | 1.32 |
| 36 | 2.61 | Br 80% | 0.83 | 1.00 | 1.16 | 1.00 |
| 37 | 2.67 | Br 80% | 1.80 | 1.18 | 1.58 | 1.52 |
| 38 | 2.75 | Br 67% | 1.09 | 0.31 | 0.47 | 0.63 |
| 39 | 2.82 | Br 79% | 0.78 | 0.96 | 0.33 | 0.69 |
| 40 | 2.94 | Br 89% | 0.59 | 1.64 | 1.34 | 1.19 |
| 41 | 3.07 | Br 94% | 1.85 | 1.12 | 0.96 | 1.31 |
| 42 | 3.14 | Br 92% | 0.52 | 0.43 | 0.26 | 0.40 |
| 43 | 3.17 | Br 89% | 0.25 | 0.65 | 0.91 | 0.60 |
| 44 | 3.22 | Br 92% | 0.75 | 0.76 | 0.41 | 0.64 |
| 45 | 3.37 | Br 93% | 0.91 | 0.77 | 1.05 | 0.91 |
| 46 | 3.38 | Br 90% | 0.54 | 0.71 | 0.83 | 0.69 |
| 47 | 3.52 | Br 87% | 0.56 | 0.94 | 0.38 | 0.63 |
| 48 | 3.58 | Br 94% | 0.77 | 0.79 | 0.82 | 0.79 |
| 49 | 3.66 | Br 87% | 0.42 | 0.91 | 0.24 | 0.52 |
| 50 | 3.83 | Br 93% | 0.86 | 0.87 | 0.58 | 0.77 |
| 51 | 3.86 | Br 91% | 0.65 | 0.37 | 0.11 | 0.38 |
| 52 | 4.02 | Br 94% | 0.66 | 0.46 | 0.24 | 0.45 |
| 53 | 4.03 | Br 96% | 0.61 | 0.40 | 0.34 | 0.45 |
| 54 | 4.05 | Br 92% | 0.93 | 0.62 | 0.16 | 0.57 |
| 55 | 4.11 | Br 91% | 0.81 | 0.43 | 0.23 | 0.49 |
| 56 | 4.21 | Br 90% | 0.75 | 0.71 | 0.37 | 0.61 |
| 57 | 4.64 | Br 55% | 2.19 | 0.66 | 0.20 | 1.02 |
| 58 | 4.68 | Br 75% | 1.60 | 0.53 | 0.08 | 0.73 |
| 59 | 4.74 | Br 72% | 1.19 | 0.72 | 0.12 | 0.68 |
| 60 | 4.79 | Br 61% | 2.21 | 1.01 | 0.33 | 1.18 |
| 61 | 5.22 | Br 79% | 0.63 | 0.65 | 0.60 | 0.63 |
| 62 | 5.28 | Br 68% | 0.92 | 0.58 | 0.27 | 0.59 |
| 63 | 5.36 | Br 63% | 0.71 | 0.51 | 0.45 | 0.56 |
| 64 | 5.40 | Br 64% | 0.70 | 0.86 | 0.65 | 0.74 |
| 65 | 6.15 | Li 59% | 1.30 | 0.25 | 0.12 | 0.56 |
| 66 | 6.29 | Br 98% | 0.17 | 0.21 | 0.29 | 0.22 |
| 67 | 6.30 | Br 96% | 0.16 | 0.17 | 0.25 | 0.20 |
| 68 | 6.57 | Li 82% | 2.47 | 0.31 | −0.23 | 0.85 |
| 69 | 6.70 | Li 65% | 2.21 | 0.58 | −0.20 | 0.87 |
| 70 | 6.95 | Li 84% | 2.78 | 0.32 | −0.28 | 0.94 |
| 71 | 8.02 | Li 86% | 1.62 | 0.00 | −0.40 | 0.41 |
| 72 | 8.10 | Li 85% | 1.94 | 0.17 | −0.53 | 0.53 |
| 73 | 10.91 | Al 81% | 0.06 | −0.04 | 0.07 | 0.03 |
| 74 | 11.00 | Al 80% | 0.02 | −0.06 | 0.01 | −0.01 |
| 75 | 11.34 | Al 81% | 0.06 | 0.36 | 0.41 | 0.28 |
| 76 | 11.38 | Al 82% | 0.15 | 0.37 | 0.35 | 0.29 |
| 77 | 13.75 | Al 82% | 0.08 | 0.21 | 0.20 | 0.16 |
| 78 | 14.12 | Al 83% | 0.17 | 0.13 | 0.16 | 0.15 |

Over the whole mesh, with the branches numbered by frequency at each wave vector:

| Branch | Range (THz) | Mean γ | Its standard deviation | Heat capacity at 300 K (k) | Mostly |
| --- | --- | --- | --- | --- | --- |
| 1 | 0.01 to 0.64 | 3.21 | 2.39 | 0.975 | Br 65% |
| 2 | 0.11 to 0.75 | 1.90 | 0.85 | 0.999 | Br 65% |
| 3 | 0.20 to 0.81 | 2.21 | 0.75 | 0.999 | Br 70% |
| 4 | 0.53 to 0.86 | 2.03 | 0.74 | 0.999 | Br 71% |
| 5 | 0.67 to 0.91 | 1.71 | 0.71 | 0.999 | Br 70% |
| 6 | 0.74 to 0.97 | 1.75 | 0.55 | 0.998 | Br 70% |
| 7 | 0.82 to 1.08 | 1.94 | 0.49 | 0.998 | Br 65% |
| 8 | 0.91 to 1.13 | 1.77 | 0.51 | 0.998 | Br 62% |
| 9 | 0.97 to 1.14 | 1.86 | 0.33 | 0.998 | Br 65% |
| 10 | 1.02 to 1.22 | 1.75 | 0.35 | 0.997 | Br 69% |
| 11 | 1.10 to 1.27 | 1.62 | 0.32 | 0.997 | Br 69% |
| 12 | 1.20 to 1.37 | 1.42 | 0.52 | 0.997 | Br 77% |
| 13 | 1.24 to 1.39 | 1.53 | 0.50 | 0.996 | Br 78% |
| 14 | 1.30 to 1.42 | 1.61 | 0.45 | 0.996 | Br 78% |
| 15 | 1.36 to 1.49 | 1.78 | 0.56 | 0.996 | Br 74% |
| 16 | 1.41 to 1.53 | 1.94 | 0.52 | 0.995 | Br 70% |
| 17 | 1.43 to 1.58 | 2.14 | 0.54 | 0.995 | Br 69% |
| 18 | 1.50 to 1.62 | 1.98 | 0.46 | 0.995 | Br 69% |
| 19 | 1.57 to 1.68 | 1.62 | 0.34 | 0.994 | Br 73% |
| 20 | 1.62 to 1.71 | 1.52 | 0.35 | 0.994 | Br 74% |
| 21 | 1.66 to 1.77 | 1.69 | 0.34 | 0.994 | Br 77% |
| 22 | 1.70 to 1.82 | 1.71 | 0.30 | 0.993 | Br 77% |
| 23 | 1.74 to 1.84 | 1.67 | 0.27 | 0.993 | Br 82% |
| 24 | 1.79 to 1.89 | 1.56 | 0.33 | 0.993 | Br 80% |
| 25 | 1.85 to 1.94 | 1.39 | 0.24 | 0.992 | Br 78% |
| 26 | 1.88 to 1.97 | 1.33 | 0.28 | 0.992 | Br 78% |
| 27 | 1.91 to 2.02 | 1.31 | 0.20 | 0.992 | Br 84% |
| 28 | 1.95 to 2.07 | 1.33 | 0.14 | 0.991 | Br 83% |
| 29 | 1.99 to 2.15 | 1.28 | 0.13 | 0.991 | Br 86% |
| 30 | 2.10 to 2.22 | 1.21 | 0.16 | 0.990 | Br 79% |
| 31 | 2.15 to 2.26 | 1.05 | 0.22 | 0.990 | Br 78% |
| 32 | 2.21 to 2.32 | 1.07 | 0.23 | 0.989 | Br 84% |
| 33 | 2.29 to 2.45 | 0.86 | 0.22 | 0.988 | Br 78% |
| 34 | 2.43 to 2.57 | 1.09 | 0.26 | 0.987 | Br 86% |
| 35 | 2.51 to 2.62 | 1.30 | 0.17 | 0.986 | Br 88% |
| 36 | 2.59 to 2.72 | 1.04 | 0.22 | 0.985 | Br 81% |
| 37 | 2.63 to 2.78 | 1.07 | 0.27 | 0.985 | Br 80% |
| 38 | 2.72 to 2.85 | 0.79 | 0.21 | 0.984 | Br 77% |
| 39 | 2.80 to 2.96 | 0.81 | 0.18 | 0.983 | Br 85% |
| 40 | 2.89 to 3.03 | 1.07 | 0.13 | 0.981 | Br 89% |
| 41 | 3.00 to 3.13 | 0.98 | 0.21 | 0.980 | Br 91% |
| 42 | 3.10 to 3.18 | 0.67 | 0.14 | 0.979 | Br 91% |
| 43 | 3.12 to 3.24 | 0.70 | 0.19 | 0.979 | Br 91% |
| 44 | 3.20 to 3.31 | 0.72 | 0.12 | 0.978 | Br 93% |
| 45 | 3.27 to 3.38 | 0.73 | 0.10 | 0.977 | Br 91% |
| 46 | 3.35 to 3.45 | 0.68 | 0.11 | 0.976 | Br 90% |
| 47 | 3.52 to 3.58 | 0.68 | 0.05 | 0.974 | Br 91% |
| 48 | 3.56 to 3.64 | 0.72 | 0.04 | 0.973 | Br 91% |
| 49 | 3.62 to 3.77 | 0.50 | 0.06 | 0.971 | Br 89% |
| 50 | 3.78 to 3.93 | 0.64 | 0.15 | 0.969 | Br 91% |
| 51 | 3.87 to 3.98 | 0.53 | 0.13 | 0.968 | Br 92% |
| 52 | 3.96 to 4.03 | 0.59 | 0.07 | 0.967 | Br 91% |
| 53 | 4.00 to 4.07 | 0.54 | 0.06 | 0.966 | Br 93% |
| 54 | 4.03 to 4.10 | 0.53 | 0.06 | 0.965 | Br 93% |
| 55 | 4.08 to 4.14 | 0.61 | 0.09 | 0.965 | Br 91% |
| 56 | 4.11 to 4.24 | 0.66 | 0.07 | 0.964 | Br 90% |
| 57 | 4.62 to 4.69 | 0.71 | 0.20 | 0.955 | Br 72% |
| 58 | 4.69 to 4.82 | 0.45 | 0.15 | 0.953 | Br 78% |
| 59 | 4.73 to 5.04 | 0.88 | 0.11 | 0.951 | Br 66% |
| 60 | 4.77 to 5.12 | 1.05 | 0.14 | 0.950 | Br 59% |
| 61 | 5.22 to 5.33 | 0.53 | 0.06 | 0.943 | Br 70% |
| 62 | 5.28 to 5.45 | 0.64 | 0.03 | 0.941 | Br 67% |
| 63 | 5.35 to 5.54 | 0.67 | 0.08 | 0.939 | Br 57% |
| 64 | 5.40 to 5.79 | 0.59 | 0.16 | 0.936 | Br 54% |
| 65 | 5.75 to 6.15 | 0.67 | 0.11 | 0.927 | Li 50% |
| 66 | 6.27 to 6.31 | 0.23 | 0.04 | 0.920 | Br 96% |
| 67 | 6.29 to 6.32 | 0.22 | 0.05 | 0.919 | Br 97% |
| 68 | 6.30 to 6.74 | 0.98 | 0.15 | 0.913 | Li 72% |
| 69 | 6.62 to 6.92 | 0.77 | 0.17 | 0.908 | Li 80% |
| 70 | 6.85 to 7.11 | 0.72 | 0.16 | 0.903 | Li 81% |
| 71 | 7.90 to 8.14 | 0.58 | 0.09 | 0.874 | Li 88% |
| 72 | 8.04 to 8.29 | 0.49 | 0.09 | 0.869 | Li 89% |
| 73 | 10.82 to 10.93 | 0.04 | 0.01 | 0.781 | Al 81% |
| 74 | 11.00 to 11.13 | 0.01 | 0.01 | 0.775 | Al 80% |
| 75 | 11.32 to 11.41 | 0.27 | 0.01 | 0.765 | Al 81% |
| 76 | 11.38 to 11.60 | 0.28 | 0.01 | 0.760 | Al 82% |
| 77 | 13.76 to 14.01 | 0.16 | 0.00 | 0.674 | Al 82% |
| 78 | 13.88 to 14.13 | 0.15 | 0.00 | 0.667 | Al 83% |

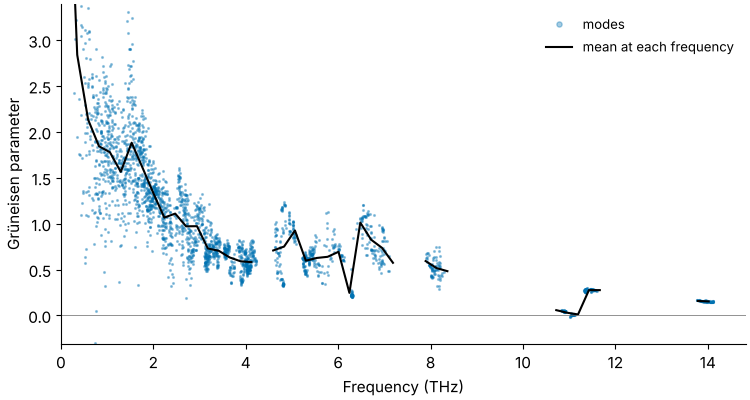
The volume Grüneisen parameters of 2,500 modes of S12 picked at random from the mesh, of which 15 lie outside the plot. A positive one softens as the crystal swells. Modes with a negative one hold 0.4% of the heat capacity at 300 K.

#### Expansion to first order

Warming at a fixed cell builds up a thermal pressure, positive in compression, whose slope with temperature is Σ c·γᵢ/V over the modes, where c is a mode's heat capacity. Letting the cell yield turns that into α = S·Σ c·γ/V. At 300 K, Cv = 2.8642 k per atom and V = 31.124 Å³ per atom, so Cv/V = 1.2705 MPa/K.

| Direction | γ, weighted by heat capacity | Thermal pressure's slope (MPa/K) | α (10⁻⁶/K) |
| --- | --- | --- | --- |
| xx | 1.318 | 1.675 | 53.12 |
| yy | 1.142 | 1.451 | 36.83 |
| zz | 0.838 | 1.064 | 11.47 |
| yz | 0.050 | 0.064 | 33.36 |
| xz | 0.151 | 0.192 | 46.97 |
| xy | −0.035 | −0.045 | −4.13 |

The first three add up to a volume coefficient of 101.4×10⁻⁶/K, and the shears are engineering strains. The tensor's principal values are −5.3, 42.0, 64.7×10⁻⁶/K. Zero-point motion alone swells the static cell by 0.61% in volume. The heat capacity at constant pressure adds T·V·α·C·α, which is 0.1122 k per atom at 300 K.

| T (K) | γ = αBV/Cv | α along a (10⁻⁶/K) | along b | along c | α volume | Volume over the static one (%) | Cp (J/(K mol of atoms)) |
| --- | --- | --- | --- | --- | --- | --- | --- |
| 30 | 1.632 | 20.36 | 22.01 | −2.22 | 49.44 | 0.672 | 7.946 |
| 40 | 1.513 | 25.46 | 26.32 | −1.26 | 61.51 | 0.728 | 10.676 |
| 50 | 1.429 | 29.65 | 29.11 | −0.56 | 70.08 | 0.794 | 12.895 |
| 75 | 1.307 | 37.60 | 32.77 | 0.07 | 83.05 | 0.988 | 16.768 |
| 100 | 1.242 | 42.82 | 34.41 | 0.04 | 89.88 | 1.205 | 19.154 |
| 125 | 1.203 | 46.21 | 35.28 | −0.10 | 93.86 | 1.435 | 20.735 |
| 150 | 1.176 | 48.43 | 35.80 | −0.22 | 96.35 | 1.673 | 21.845 |
| 200 | 1.143 | 51.00 | 36.37 | −0.38 | 99.16 | 2.162 | 23.277 |
| 250 | 1.124 | 52.33 | 36.67 | −0.45 | 100.60 | 2.662 | 24.152 |
| 300 | 1.113 | 53.10 | 36.84 | −0.49 | 101.43 | 3.167 | 24.747 |
| 350 | 1.106 | 53.58 | 36.94 | −0.51 | 101.94 | 3.676 | 25.190 |
| 400 | 1.102 | 53.89 | 37.01 | −0.53 | 102.29 | 4.186 | 25.542 |
| 450 | 1.098 | 54.11 | 37.06 | −0.54 | 102.53 | 4.698 | 25.840 |
| 500 | 1.096 | 54.27 | 37.10 | −0.54 | 102.70 | 5.212 | 26.101 |

Under 30 K the mesh is too coarse for the few modes that count. By 600 K the strain from warming has passed 1.7% in the mean or 3% in one direction, and a theory of first order gives no value.

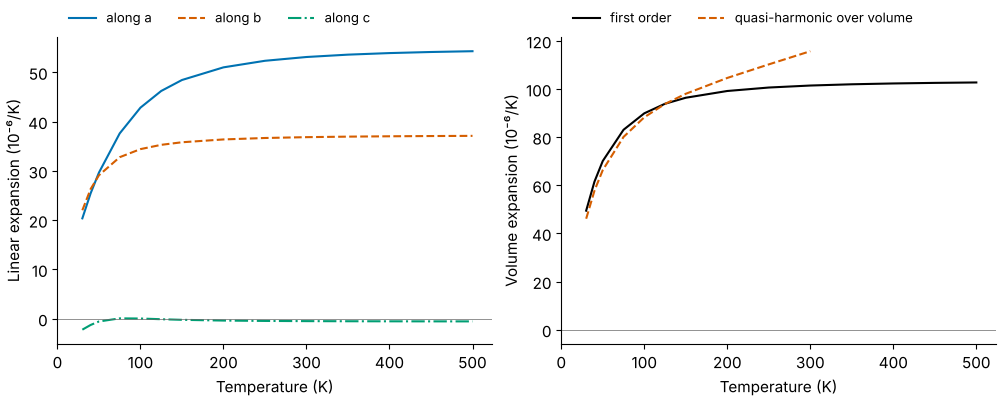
The coefficients of thermal expansion of S12, along the conventional cell's axes to first order (left) and of its volume (right). The first-order curves end before the strain from warming passes 1.7% in the mean or 3% in one direction. The quasi-harmonic curve ends where its least free energy leaves the volumes in the fit, or at 1,000 K.

#### The quasi-harmonic approximation over volume

At each of these volumes the cell's shape and the atoms were relaxed in the static potential, and the phonons were calculated again. Energies are in meV per atom, the static one being measured from the static minimum.

| Change (%) | Volume (Å³/atom) | Static energy | Static pressure (GPa) | Lowest mode (THz) | Mean (THz) | Phonons' free energy at 0 K | 300 K | 600 K | 900 K | In the fit |
| --- | --- | --- | --- | --- | --- | --- | --- | --- | --- | --- |
| −3.5 | 30.035 | 1.83 | 0.565 | 0.05i | 3.865 | 23.98 | −57.15 | −224.72 | −432.23 | yes |
| −2.0 | 30.502 | 0.58 | 0.303 | 0.06i | 3.823 | 23.72 | −58.37 | −227.12 | −435.81 | yes |
| −1.0 | 30.813 | 0.14 | 0.146 | 0.06i | 3.799 | 23.57 | −59.04 | −228.44 | −437.78 | yes |
| 0.0 | 31.124 | 0.00 | 0.000 | 0.03i | 3.775 | 23.42 | −59.79 | −229.90 | −439.96 | yes |
| 1.0 | 31.435 | 0.13 | −0.133 | 0.08i | 3.746 | 23.24 | −60.75 | −231.79 | −442.77 | yes |
| 2.0 | 31.747 | 0.50 | −0.250 | 0.07i | 3.723 | 23.10 | −61.46 | −233.18 | −444.85 | yes |
| 3.5 | 32.213 | 1.48 | −0.414 | 0.10i | 3.690 | 22.89 | −62.53 | −235.28 | −447.98 | yes |
| 5.0 | 32.680 | 2.89 | −0.552 | 0.14i | 3.657 | 22.69 | −63.81 | −237.76 | −451.66 | no |
| 7.0 | 33.303 | 5.34 | −0.699 | 0.25i | 3.606 | 22.37 | −65.51 | −240.86 | −456.05 | no |
| 9.5 | 34.081 | 9.02 | −0.810 | 0.24i | 3.601 | 22.34 | −66.36 | −242.54 | −458.56 | no |

Modes that are imaginary or under 0.1 THz are left out of the sums, and take their entropy with them. So the fit uses the longest run of volumes round the static one in which a real lowest mode keeps a third of its frequency, the share that is left out changes by under 0.05%, the cell relaxed, and the results lie on smooth curves.

The static energy is fitted by a third-order Birch–Murnaghan curve, which gives the calculated pressures within 0.01 GPa, and the phonons' free energy by a parabola, which misses it at 300 K by at most 0.102 meV per atom. Their sum F is least at the equilibrium volume. There B = V·∂²F/∂V², α = (∂s/∂V)/B with s the entropy, and Cp = Cv + T·V·B·α².

| T (K) | Volume (Å³/atom) | B (GPa) | α volume (10⁻⁶/K) | The same to first order | Cp (J/(K mol of atoms)) |
| --- | --- | --- | --- | --- | --- |
| 0 | 31.3077 | 13.4 | 0.0 | 0.0 | 0.000 |
| 50 | 31.3627 | 13.2 | 66.3 | 70.1 | 12.950 |
| 75 | 31.4209 | 13.0 | 80.1 | 83.0 | 16.798 |
| 100 | 31.4874 | 12.7 | 88.2 | 89.9 | 19.159 |
| 125 | 31.5593 | 12.5 | 93.8 | 93.9 | 20.718 |
| 150 | 31.6350 | 12.3 | 98.0 | 96.4 | 21.808 |
| 200 | 31.7957 | 11.8 | 104.6 | 99.2 | 23.213 |
| 250 | 31.9667 | 11.3 | 110.2 | 100.6 | 24.076 |
| 300 | 32.1481 | 10.8 | 115.7 | 101.4 | 24.675 |

By 350 K the least free energy has left the volumes in the fit, and no value is given.

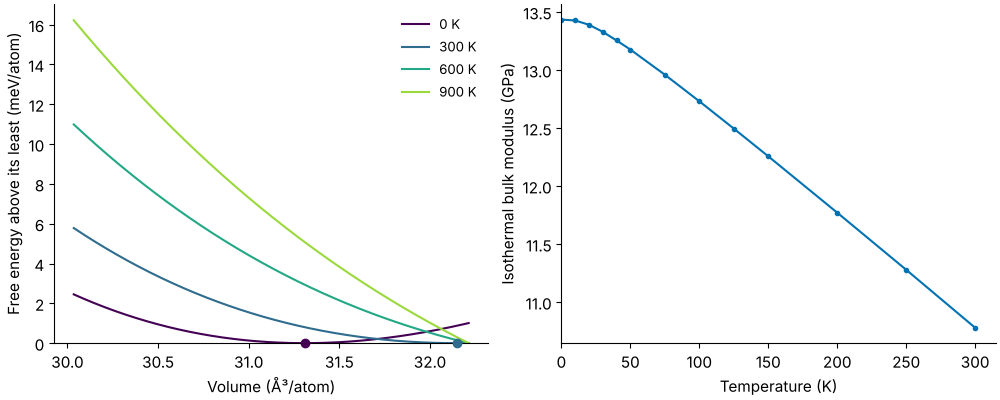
The fitted quasi-harmonic free energy of S12 against volume, each curve measured from its own lowest value, with a dot on each minimum that lies inside the range (left). The bulk modulus is the curvature at the minimum (right).

#### Error bars

The first-order calculation was repeated with a supercell of 104 atoms, a mesh of 8×6×6 and strains of ±1.0%. Its lowest mode is 0.32i THz. At 300 K the two runs give the following.

| Run | α along a (10⁻⁶/K) | along b | along c | α volume | γ = αBV/Cv | Static B (GPa) | Cp (J/(K mol of atoms)) | Entropy (J/(K mol of atoms)) |
| --- | --- | --- | --- | --- | --- | --- | --- | --- |
| Main | 53.10 | 36.84 | −0.49 | 101.43 | 1.11 | 13.95 | 24.75 | 45.37 |
| Repeated | 57.50 | 31.11 | 1.94 | 102.33 | 1.12 | 13.87 | 24.72 | 45.33 |

The fit over volume was repeated without an outer volume.

| Fit | B (GPa) | α volume (10⁻⁶/K) |
| --- | --- | --- |
| All volumes | 10.78 | 115.69 |
| Without the smallest | 10.74 | 115.27 |

The potential was tested against r²SCAN+rVV10 in a cell of 26 atoms of S12, at rest and with every atom moved at random by about 0.06 Å along each axis, one way and then the opposite way. The part of the forces that changes sign is harmonic, and the part that keeps its sign is anharmonic.

| Part | DFT's rms force (eV/Å) | The potential's over DFT's, by least squares | Rms miss |
| --- | --- | --- | --- |
| Harmonic | 0.5793 | 1.02 | 5% |
| Anharmonic | 0.2130 | 1.01 | 3% |

Scaling each set of constants to match DFT gives a further row. The expansion goes as the cubic constants over the square of the harmonic ones, γ as their plain ratio, B as the harmonic ones, and the entropy as −1.5R times their logarithm.

| Value | Source | Arithmetic | Change |
| --- | --- | --- | --- |
| Volume expansion, first order (10⁻⁶/K) | supercell, mesh and strain | 102.33 − 101.43 | 0.90 |
| Volume expansion, first order (10⁻⁶/K) | the two theories | 115.69 − 101.43 | 14.26 |
| Volume expansion, first order (10⁻⁶/K) | the potential against DFT | 101.43 × (1.02²/1.01 − 1) | 3.05 |
| Volume expansion, quasi-harmonic over volume (10⁻⁶/K) | the two theories | 101.43 − 115.69 | −14.26 |
| Volume expansion, quasi-harmonic over volume (10⁻⁶/K) | the fit's range | 115.27 − 115.69 | −0.42 |
| Volume expansion, quasi-harmonic over volume (10⁻⁶/K) | the potential against DFT | 115.69 × (1.02²/1.01 − 1) | 3.48 |
| Grüneisen parameter, αBV/Cv | supercell, mesh and strain | 1.12 − 1.11 | 0.01 |
| Grüneisen parameter, αBV/Cv | the two theories | 14.26 × 0.0110, which is BV/Cv in 10⁶ K | 0.16 |
| Grüneisen parameter, αBV/Cv | the potential against DFT | 1.11 × (1.02/1.01 − 1) | 0.01 |
| Cp (J/(K mol of atoms)) | supercell, mesh and strain | 24.72 − 24.75 | −0.03 |
| Cp (J/(K mol of atoms)) | the expansion's bar | 2 × 14.61/111.97 × 0.93, which is Cp − Cv; 111.97 is the sum of the principal expansions without their signs | 0.24 |
| Vibrational entropy (J/(K mol of atoms)) | supercell, mesh and strain | 45.33 − 45.37 | −0.04 |
| Vibrational entropy (J/(K mol of atoms)) | the potential against DFT | 1.5R × ln 1.02 | 0.25 |
| Static bulk modulus (GPa) | supercell, mesh and strain | 13.87 − 13.95 | −0.08 |
| Static bulk modulus (GPa) | the potential against DFT | 13.95 × (1/1.02 − 1) | −0.27 |
| Bulk modulus, quasi-harmonic over volume (GPa) | the fit's range | 10.74 − 10.78 | −0.04 |
| Bulk modulus, quasi-harmonic over volume (GPa) | the potential against DFT | 10.78 × (1/1.02 − 1) | −0.21 |

A value's bar is the root of the sum of the squares of its changes, and at least one in the last place that is printed.

### The polymorph's values

| At 300 K | Value | Error bar | The bar covers |
| --- | --- | --- | --- |
| Volume expansion, first order (10⁻⁶/K) | 101.4 | ±14.6 | supercell, mesh and strain; the two theories; the potential against DFT |
| Volume expansion, quasi-harmonic over volume (10⁻⁶/K) | 115.7 | ±14.7 | the two theories; the fit's range; the potential against DFT |
| Grüneisen parameter, αBV/Cv | 1.11 | ±0.16 | supercell, mesh and strain; the two theories; the potential against DFT |
| Cp (J/(K mol of atoms)) | 24.75 | ±0.24 | supercell, mesh and strain; the expansion's bar |
| Vibrational entropy (J/(K mol of atoms)) | 45.37 | ±0.25 | supercell, mesh and strain; the potential against DFT |
| Static bulk modulus (GPa) | 13.9 | ±0.3 | supercell, mesh and strain; the potential against DFT |
| Bulk modulus, quasi-harmonic over volume (GPa) | 10.8 | ±0.2 | the fit's range; the potential against DFT |
| Cp (J/(g K)) | 0.285 | ±0.003 | supercell, mesh and strain; the expansion's bar |
| Debye temperature of the hot limit, from the mean square frequency (K) | 300 | not calculated | nothing |

The linear expansion of S12 at 300 K, to first order and in 10⁻⁶/K, is:

| Run | Along a | Along b | Along c | Least principal value | Middle | Greatest |
| --- | --- | --- | --- | --- | --- | --- |
| Main | 53.1 | 36.8 | −0.5 | −5.3 | 42.0 | 64.7 |
| Repeated with other settings | 57.5 | 31.1 | 1.9 | −2.2 | 35.5 | 69.0 |

As a test, six supercells were drawn from the harmonic phonons' own distribution of displacements, with zero-point motion. This is the rms force that the harmonic constants miss in them, as a share of the whole, at the first of 100, 300 and 600 K where it passes 40%. A large share need not shift an element's mean frequency much.

| T (K) | All atoms of S12 | Li | Al | Br | Er | Pb |
| --- | --- | --- | --- | --- | --- | --- |
| 300 | 35% | 54% | 30% | 36% | 26% | 38% |
| 600 | 48% | 70% | 39% | 49% | 41% | 50% |

No bar covers anharmonicity beyond the quasi-harmonic level or the functional's error. The test against DFT enters only as overall ratios of the forces in a fixed cell, and strains nothing, so the potential's error can be far over these bars, most of all in the bulk modulus. With the force constants interpolated between the supercell's own wave vectors, S12 has imaginary modes down to 0.10i THz, which are left out of any sum that meets them. At q = (1/8, 1/8, 0) in the conventional cell's reciprocal axes, interpolation gives 0.10i THz, and a supercell that holds that wave vector gives 0.23 THz. So that mode is an artefact of the interpolation. In S12 48% of the rms force at 600 K isn't harmonic, so its values at that temperature and above are rough. For Li in S12 54% of the rms force isn't harmonic at 300 K, so that element's motion is rough from there. No separate long-range electric term is added to the phonons, so the splitting of longitudinal from transverse optical modes is missing at Γ and rough near it. Values above room temperature assume that the phase survives.

The route over volume fits a parabola to the phonons' free energy and entropy. On the same volumes, other polynomials give:

| T (K) | Fit | Volume expansion (10⁻⁶/K) | Bulk modulus (GPa) |
| --- | --- | --- | --- |
| 300 | Parabola, as above | 115.7 | 10.8 |
| 300 | Cubic | 83.4 | 13.9 |
| 300 | Quartic | 45.7 | 24.1 |

So these quasi-harmonic values hang on the fit's order, which no bar covers. The higher orders also follow the noise more, so they don't replace the parabola's.

## Thermal conductivity of the lattice of polymorph S12

The phonons here are calculated in the learned interatomic potential that was used for the structure search.

Phonons carry heat in two ways. Each mode travels as a particle until it is scattered, which gives κ = Σ c·v·v·τ/V from its heat capacity c, group velocity v and lifetime τ. Where branches lie closer together than their widths, heat also passes between them like a wave. That second part, the coherence, comes from the terms of the Green–Kubo formula that join two different branches at one wave vector, each weighted by a Lorentzian of their difference in frequency with the sum of their widths. It is negligible in simple crystals, but its share grows with temperature, and it can dominate in large or soft cells. Both need the modes' widths, and so the cubic part of the energy.

### Polymorph S12

The structure (26 atoms in the primitive cell) is at rest in the potential, and its harmonic constants come from a supercell of 182 atoms.

#### How anharmonic it is

Six supercells were drawn at each temperature from the harmonic phonons' own distribution of displacements, with zero-point motion and without modes under 0.3 THz. The measure is the rms of the force that the harmonic constants miss, over the rms of the whole force. Perturbation theory is taken here to be rough where that passes 0.4.

| T (K) | All atoms | Li | Al | Br | Er | Pb |
| --- | --- | --- | --- | --- | --- | --- |
| 100 | 0.211 | 0.383 | 0.195 | 0.214 | 0.189 | 0.243 |
| 300 | 0.349 | 0.541 | 0.300 | 0.362 | 0.265 | 0.379 |
| 600 | 0.481 | 0.696 | 0.391 | 0.491 | 0.405 | 0.499 |

#### Third-order force constants

Each atom of the primitive cell was moved by ±0.03 Å along each axis, together with each atom within 7.07 Å of it, in a supercell of 130 atoms. That took 46,296 supercells. From the force F on a third atom, Φ = −[F(+,+) − F(+,−) − F(−,+) + F(−,−)]/(4h²), where h is the step. The constants were kept for the 33,686 ordered sets of three atoms, the first in the primitive cell, that all lie within that range of one another. They should not depend on the order of the three, and averaging over the orders changed them by 3.89%. They should also sum to zero over any one atom, since moving the whole crystal costs nothing. The cut-off breaks that rule slightly, and restoring it changed them by 1.14%.

#### Widths

A mode decays into two others, or merges with one, at a rate given by the golden rule, and its width is that rate over 2π. The sum runs over a mesh of 240 wave vectors, of which 122 are distinct, with tetrahedra for the conservation of energy. Natural isotopes add a width that doesn't depend on temperature. Widths here are full widths in THz, and a lifetime is τ = 1/(2π × width). These are the optical modes at Γ. The rule fails for a mode that is wider than its frequency, and overstates the isotopes' width in a flat branch. No separate long-range electric term is added to the phonons, so the splitting of longitudinal from transverse optical modes is missing at Γ and rough near it.

| Mode | THz | Width at 100 K | 300 K | 600 K | From isotopes | Lifetime at 300 K (ps) |
| --- | --- | --- | --- | --- | --- | --- |
| 4 | 0.54 | 0.0134 | 0.0417 | 0.0838 | 0.0000 | 3.81 |
| 5 | 0.75 | 0.0205 | 0.0640 | 0.1285 | 0.0001 | 2.49 |
| 6 | 0.76 | 0.0260 | 0.0816 | 0.1640 | 0.0001 | 1.95 |
| 7 | 0.89 | 0.0207 | 0.0650 | 0.1307 | 0.0001 | 2.45 |
| 8 | 0.98 | 0.0215 | 0.0699 | 0.1409 | 0.0000 | 2.28 |
| 9 | 0.99 | 0.0190 | 0.0612 | 0.1235 | 0.0000 | 2.60 |
| 10 | 1.03 | 0.0239 | 0.0788 | 0.1594 | 0.0001 | 2.02 |
| 11 | 1.13 | 0.0339 | 0.1058 | 0.2124 | 0.0000 | 1.50 |
| 12 | 1.37 | 0.0419 | 0.1302 | 0.2614 | 0.0002 | 1.22 |
| 13 | 1.37 | 0.0431 | 0.1476 | 0.3001 | 0.0002 | 1.08 |
| 14 | 1.40 | 0.0351 | 0.1099 | 0.2207 | 0.0003 | 1.45 |
| 15 | 1.45 | 0.0429 | 0.1360 | 0.2737 | 0.0002 | 1.17 |
| 16 | 1.48 | 0.0371 | 0.1201 | 0.2424 | 0.0001 | 1.32 |
| 17 | 1.55 | 0.0408 | 0.1258 | 0.2524 | 0.0002 | 1.26 |
| 18 | 1.57 | 0.0343 | 0.1228 | 0.2511 | 0.0004 | 1.29 |
| 19 | 1.58 | 0.0234 | 0.0739 | 0.1487 | 0.0002 | 2.15 |
| 20 | 1.66 | 0.0418 | 0.1308 | 0.2629 | 0.0002 | 1.21 |
| 21 | 1.69 | 0.0418 | 0.1375 | 0.2780 | 0.0004 | 1.15 |
| 22 | 1.69 | 0.0391 | 0.1235 | 0.2485 | 0.0006 | 1.28 |
| 23 | 1.76 | 0.0515 | 0.1732 | 0.3513 | 0.0005 | 0.916 |
| 24 | 1.81 | 0.0395 | 0.1241 | 0.2495 | 0.0004 | 1.28 |
| 25 | 1.88 | 0.0502 | 0.1618 | 0.3263 | 0.0009 | 0.979 |
| 26 | 1.96 | 0.0455 | 0.1462 | 0.2948 | 0.0006 | 1.08 |
| 27 | 1.96 | 0.0434 | 0.1396 | 0.2814 | 0.0006 | 1.14 |
| 28 | 1.99 | 0.0398 | 0.1243 | 0.2496 | 0.0012 | 1.27 |
| 29 | 2.00 | 0.0417 | 0.1298 | 0.2606 | 0.0017 | 1.21 |
| 30 | 2.09 | 0.0449 | 0.1415 | 0.2845 | 0.0003 | 1.12 |
| 31 | 2.22 | 0.0457 | 0.1391 | 0.2787 | 0.0006 | 1.14 |
| 32 | 2.31 | 0.0461 | 0.1428 | 0.2866 | 0.0002 | 1.11 |
| 33 | 2.33 | 0.0658 | 0.2024 | 0.4069 | 0.0004 | 0.785 |
| 34 | 2.53 | 0.0728 | 0.2302 | 0.4633 | 0.0018 | 0.686 |
| 35 | 2.57 | 0.0590 | 0.1826 | 0.3666 | 0.0023 | 0.861 |
| 36 | 2.61 | 0.0627 | 0.1993 | 0.4013 | 0.0004 | 0.797 |
| 37 | 2.67 | 0.0663 | 0.2032 | 0.4079 | 0.0008 | 0.780 |
| 38 | 2.75 | 0.0606 | 0.1874 | 0.3764 | 0.0011 | 0.845 |
| 39 | 2.82 | 0.0771 | 0.2492 | 0.5028 | 0.0007 | 0.637 |
| 40 | 2.94 | 0.0723 | 0.2248 | 0.4517 | 0.0023 | 0.701 |
| 41 | 3.07 | 0.0937 | 0.2861 | 0.5737 | 0.0016 | 0.553 |
| 42 | 3.14 | 0.0422 | 0.1310 | 0.2632 | 0.0029 | 1.19 |
| 43 | 3.17 | 0.0423 | 0.1312 | 0.2638 | 0.0032 | 1.18 |
| 44 | 3.22 | 0.0435 | 0.1352 | 0.2719 | 0.0025 | 1.16 |
| 45 | 3.37 | 0.0590 | 0.1833 | 0.3686 | 0.0020 | 0.859 |
| 46 | 3.38 | 0.0432 | 0.1284 | 0.2568 | 0.0032 | 1.21 |
| 47 | 3.52 | 0.0532 | 0.1586 | 0.3172 | 0.0001 | 1.00 |
| 48 | 3.58 | 0.0571 | 0.1670 | 0.3334 | 0.0067 | 0.916 |
| 49 | 3.66 | 0.0718 | 0.2086 | 0.4159 | 0.0047 | 0.746 |
| 50 | 3.83 | 0.0971 | 0.2907 | 0.5817 | 0.0021 | 0.544 |
| 51 | 3.86 | 0.0517 | 0.1493 | 0.2975 | 0.0011 | 1.06 |
| 52 | 4.02 | 0.0528 | 0.1611 | 0.3230 | 0.0239 | 0.860 |
| 53 | 4.03 | 0.0625 | 0.1855 | 0.3708 | 0.0082 | 0.822 |
| 54 | 4.05 | 0.0619 | 0.1884 | 0.3777 | 0.0059 | 0.819 |
| 55 | 4.11 | 0.0913 | 0.2761 | 0.5535 | 0.0063 | 0.563 |
| 56 | 4.21 | 0.0756 | 0.2368 | 0.4762 | 0.0045 | 0.660 |
| 57 | 4.64 | 0.1952 | 0.6052 | 1.2155 | 0.0169 | 0.256 |
| 58 | 4.68 | 0.0980 | 0.3024 | 0.6069 | 0.0075 | 0.514 |
| 59 | 4.74 | 0.0840 | 0.2713 | 0.5477 | 0.0046 | 0.577 |
| 60 | 4.79 | 0.1818 | 0.5732 | 1.1540 | 0.0166 | 0.270 |
| 61 | 5.22 | 0.0461 | 0.1379 | 0.2759 | 0.0010 | 1.15 |
| 62 | 5.28 | 0.0719 | 0.2370 | 0.4796 | 0.0216 | 0.615 |
| 63 | 5.36 | 0.0720 | 0.2200 | 0.4412 | 0.0033 | 0.713 |
| 64 | 5.40 | 0.0975 | 0.2930 | 0.5867 | 0.0118 | 0.522 |
| 65 | 6.15 | 0.2640 | 0.8137 | 1.6338 | 0.0000 | 0.196 |
| 66 | 6.29 | 0.0243 | 0.0686 | 0.1367 | 0.0735 | 1.12 |
| 67 | 6.30 | 0.0316 | 0.0911 | 0.1819 | 0.1020 | 0.824 |
| 68 | 6.57 | 0.6729 | 2.0332 | 4.0737 | 0.0734 | 0.0755 |
| 69 | 6.70 | 0.4113 | 1.1631 | 2.3135 | 0.0315 | 0.133 |
| 70 | 6.95 | 0.4264 | 1.1928 | 2.3694 | 0.3369 | 0.104 |
| 71 | 8.02 | 0.3277 | 0.8560 | 1.6859 | 0.1757 | 0.154 |
| 72 | 8.10 | 0.6501 | 1.6848 | 3.3148 | 0.1722 | 0.0857 |
| 73 | 10.91 | 0.0186 | 0.0577 | 0.1163 | 0.0037 | 2.59 |
| 74 | 11.00 | 0.0124 | 0.0377 | 0.0758 | 0.0000 | 4.22 |
| 75 | 11.34 | 0.0145 | 0.0439 | 0.0885 | 0.0059 | 3.19 |
| 76 | 11.38 | 0.0224 | 0.0704 | 0.1423 | 0.0015 | 2.21 |
| 77 | 13.75 | 0.0724 | 0.1673 | 0.3225 | 0.0000 | 0.951 |
| 78 | 14.12 | 0.0257 | 0.0570 | 0.1092 | 0.0018 | 2.71 |

Over the whole mesh at 300 K, with the branches numbered by frequency and the means weighted by heat capacity:

| Branch | Mean THz | Heat capacity (kJ/(m³ K)) | Mean speed (km/s) | Mean width (THz) | Particle conductivity (mW/(m K)) |
| --- | --- | --- | --- | --- | --- |
| 1 | 0.43 | 16.3 | 0.923 | 0.0402 | 30.1 |
| 2 | 0.53 | 17.0 | 0.885 | 0.0369 | 38.3 |
| 3 | 0.65 | 17.0 | 0.678 | 0.0505 | 19.6 |
| 4 | 0.73 | 17.0 | 0.515 | 0.0573 | 6.0 |
| 5 | 0.80 | 17.0 | 0.450 | 0.0615 | 4.4 |
| 6 | 0.87 | 17.0 | 0.419 | 0.0680 | 3.2 |
| 7 | 0.94 | 17.0 | 0.445 | 0.0695 | 3.7 |
| 8 | 1.00 | 17.0 | 0.397 | 0.0729 | 2.4 |
| 9 | 1.06 | 17.0 | 0.325 | 0.0757 | 1.6 |
| 10 | 1.12 | 17.0 | 0.380 | 0.0798 | 1.9 |
| 11 | 1.18 | 17.0 | 0.359 | 0.0873 | 1.7 |
| 12 | 1.27 | 17.0 | 0.304 | 0.1014 | 1.0 |
| 13 | 1.32 | 17.0 | 0.297 | 0.1043 | 0.9 |
| 14 | 1.37 | 17.0 | 0.256 | 0.1113 | 0.7 |
| 15 | 1.43 | 17.0 | 0.241 | 0.1148 | 0.6 |
| 16 | 1.48 | 17.0 | 0.244 | 0.1212 | 0.5 |
| 17 | 1.51 | 17.0 | 0.248 | 0.1175 | 0.6 |
| 18 | 1.57 | 17.0 | 0.242 | 0.1128 | 0.6 |
| 19 | 1.62 | 17.0 | 0.220 | 0.1056 | 0.5 |
| 20 | 1.66 | 17.0 | 0.227 | 0.1116 | 0.5 |
| 21 | 1.71 | 17.0 | 0.256 | 0.1274 | 0.6 |
| 22 | 1.75 | 17.0 | 0.234 | 0.1315 | 0.5 |
| 23 | 1.79 | 16.9 | 0.225 | 0.1461 | 0.4 |
| 24 | 1.84 | 16.9 | 0.216 | 0.1384 | 0.4 |
| 25 | 1.88 | 16.9 | 0.189 | 0.1417 | 0.3 |
| 26 | 1.92 | 16.9 | 0.196 | 0.1310 | 0.3 |
| 27 | 1.97 | 16.9 | 0.172 | 0.1341 | 0.3 |
| 28 | 2.01 | 16.9 | 0.217 | 0.1337 | 0.4 |
| 29 | 2.06 | 16.9 | 0.237 | 0.1509 | 0.4 |
| 30 | 2.14 | 16.9 | 0.254 | 0.1656 | 0.5 |
| 31 | 2.20 | 16.9 | 0.215 | 0.1773 | 0.3 |
| 32 | 2.26 | 16.9 | 0.214 | 0.1893 | 0.3 |
| 33 | 2.36 | 16.9 | 0.262 | 0.1741 | 0.4 |
| 34 | 2.50 | 16.8 | 0.281 | 0.1881 | 0.5 |
| 35 | 2.57 | 16.8 | 0.212 | 0.2106 | 0.2 |
| 36 | 2.65 | 16.8 | 0.274 | 0.2024 | 0.4 |
| 37 | 2.71 | 16.8 | 0.278 | 0.2022 | 0.4 |
| 38 | 2.77 | 16.8 | 0.248 | 0.2114 | 0.3 |
| 39 | 2.88 | 16.8 | 0.319 | 0.2222 | 0.5 |
| 40 | 2.97 | 16.7 | 0.273 | 0.2178 | 0.4 |
| 41 | 3.07 | 16.7 | 0.226 | 0.1927 | 0.3 |
| 42 | 3.13 | 16.7 | 0.145 | 0.1610 | 0.1 |
| 43 | 3.18 | 16.7 | 0.208 | 0.1715 | 0.3 |
| 44 | 3.24 | 16.7 | 0.205 | 0.1658 | 0.3 |
| 45 | 3.33 | 16.7 | 0.180 | 0.1318 | 0.2 |
| 46 | 3.39 | 16.7 | 0.159 | 0.1382 | 0.2 |
| 47 | 3.54 | 16.6 | 0.118 | 0.1556 | 0.1 |
| 48 | 3.60 | 16.6 | 0.144 | 0.1777 | 0.1 |
| 49 | 3.69 | 16.6 | 0.210 | 0.1867 | 0.2 |
| 50 | 3.87 | 16.5 | 0.210 | 0.2350 | 0.2 |
| 51 | 3.93 | 16.5 | 0.187 | 0.2222 | 0.2 |
| 52 | 4.00 | 16.5 | 0.154 | 0.2566 | 0.1 |
| 53 | 4.02 | 16.5 | 0.117 | 0.2260 | 0.1 |
| 54 | 4.07 | 16.5 | 0.119 | 0.2071 | 0.1 |
| 55 | 4.10 | 16.5 | 0.117 | 0.2601 | 0.1 |
| 56 | 4.17 | 16.4 | 0.225 | 0.2648 | 0.2 |
| 57 | 4.65 | 16.3 | 0.111 | 0.3248 | 0.0 |
| 58 | 4.77 | 16.3 | 0.205 | 0.2043 | 0.2 |
| 59 | 4.87 | 16.2 | 0.458 | 0.4210 | 0.5 |
| 60 | 4.93 | 16.2 | 0.487 | 0.5747 | 0.4 |
| 61 | 5.27 | 16.1 | 0.171 | 0.1931 | 0.2 |
| 62 | 5.35 | 16.1 | 0.253 | 0.2164 | 0.3 |
| 63 | 5.44 | 16.0 | 0.290 | 0.3746 | 0.3 |
| 64 | 5.57 | 16.0 | 0.564 | 0.4354 | 1.0 |
| 65 | 5.99 | 15.8 | 0.546 | 0.8574 | 0.4 |
| 66 | 6.29 | 15.7 | 0.054 | 0.2116 | 0.0 |
| 67 | 6.30 | 15.7 | 0.041 | 0.1800 | 0.0 |
| 68 | 6.55 | 15.6 | 0.577 | 1.6920 | 0.2 |
| 69 | 6.77 | 15.5 | 0.538 | 1.3587 | 0.2 |
| 70 | 6.96 | 15.4 | 0.392 | 1.4315 | 0.1 |
| 71 | 8.01 | 14.9 | 0.386 | 1.5535 | 0.1 |
| 72 | 8.17 | 14.8 | 0.349 | 1.4170 | 0.1 |
| 73 | 10.89 | 13.3 | 0.145 | 0.0673 | 0.3 |
| 74 | 11.07 | 13.2 | 0.199 | 0.0519 | 0.6 |
| 75 | 11.35 | 13.1 | 0.143 | 0.0590 | 0.3 |
| 76 | 11.49 | 13.0 | 0.336 | 0.1026 | 1.1 |
| 77 | 13.87 | 11.5 | 0.410 | 0.0857 | 2.5 |
| 78 | 14.05 | 11.4 | 0.365 | 0.0721 | 1.7 |

The heat capacity comes to 1.27 MJ/(m³ K), and the last column to 0.140 W/(m K). The mean mode moves at 0.29 km/s and has a width of 0.25 THz, against a mean spacing between branches of 14.13/78 = 0.18 THz. Weighted by the particle conductivity, the median speed is 1.08 km/s, the median lifetime 4.3 ps and the median mean free path 4.8 nm.

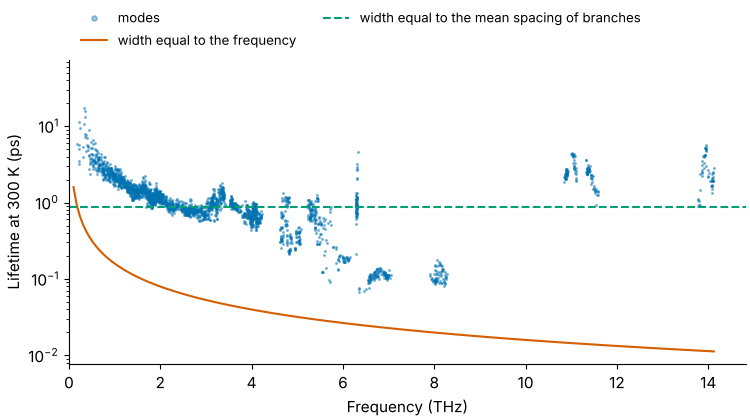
The lifetimes at 300 K of 2,500 modes of S12, picked at random from the mesh's distinct wave vectors. Modes below the dashed line overlap their neighbours, as do some above it where branches crowd. Below the solid line a mode would hardly oscillate, and none of those drawn lies there.

#### The conductivity

Conductivities are in W/(m K). x, y and z are the Cartesian axes in which the conventional cell's unit vectors are a = (1.000, 0.000, −0.001), b = (−0.001, 1.000, 0.000), c = (−0.305, −0.072, 0.950).

| T (K) | xx | yy | zz | yz | xz | xy | Mean as particles | Mean between branches | Mean in total | Width ÷ frequency, capped at 100%, mean by heat capacity |
| --- | --- | --- | --- | --- | --- | --- | --- | --- | --- | --- |
| 50 | 0.857 | 0.815 | 1.069 | −0.236 | −0.092 | −0.039 | 0.871 | 0.043 | 0.914 | 1.1% |
| 100 | 0.473 | 0.453 | 0.546 | −0.120 | −0.048 | −0.013 | 0.411 | 0.080 | 0.491 | 2.3% |
| 150 | 0.364 | 0.357 | 0.401 | −0.087 | −0.035 | −0.008 | 0.274 | 0.100 | 0.374 | 3.6% |
| 200 | 0.313 | 0.315 | 0.334 | −0.071 | −0.028 | −0.007 | 0.207 | 0.114 | 0.320 | 4.8% |
| 300 | 0.263 | 0.276 | 0.273 | −0.055 | −0.022 | −0.005 | 0.140 | 0.131 | 0.271 | 7.2% |
| 400 | 0.240 | 0.258 | 0.245 | −0.047 | −0.020 | −0.004 | 0.106 | 0.142 | 0.248 | 9.5% |
| 500 | 0.227 | 0.248 | 0.231 | −0.041 | −0.018 | −0.003 | 0.085 | 0.151 | 0.236 | 11.9% |
| 600 | 0.220 | 0.243 | 0.223 | −0.037 | −0.017 | −0.002 | 0.071 | 0.157 | 0.228 | 14.2% |
| 750 | 0.213 | 0.238 | 0.217 | −0.033 | −0.016 | −0.001 | 0.057 | 0.166 | 0.223 | 17.8% |
| 900 | 0.211 | 0.236 | 0.215 | −0.030 | −0.015 | −0.001 | 0.048 | 0.173 | 0.220 | 21.3% |

At 300 K the principal values are 0.211, 0.269 and 0.332, and the terms between branches give 48% of the mean. From 300 to 600 K the mean goes as T to the power −0.24, where particles with a classical heat capacity would give −1. The value at 50 K hangs on few modes, and is the least sure.

With the heat capacity C, the mean conductivity gives the diffusivity κ/C, which sets how fast a change of temperature spreads, and the effusivity √(κC), which sets how much heat a surface takes up.

| T (K) | κ (W/(m K)) | C (MJ/(m³ K)) | Diffusivity (mm²/s) | Effusivity (W √s/(m² K)) |
| --- | --- | --- | --- | --- |
| 100 | 0.491 | 1.01 | 0.486 | 700 |
| 300 | 0.271 | 1.27 | 0.213 | 590 |
| 600 | 0.228 | 1.31 | 0.174 | 550 |

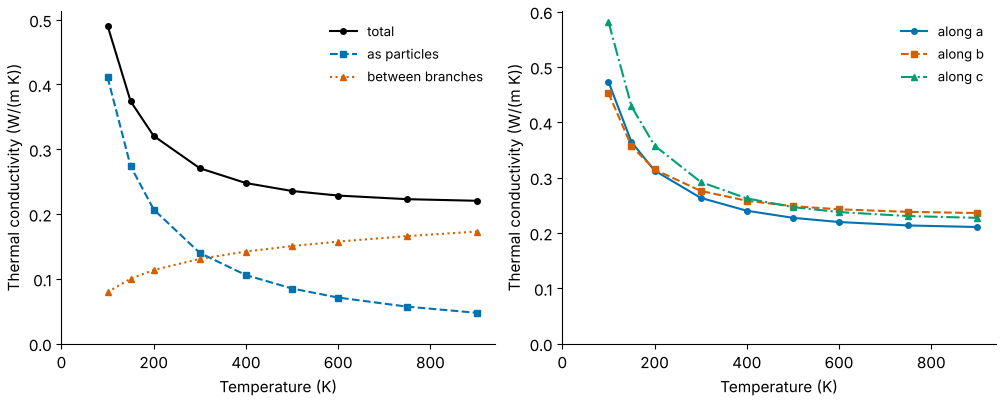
The lattice's thermal conductivity of S12, from the first run (on a mesh, with Lorentzian lines), as the mean over directions with its two parts (left), and in total along the conventional cell's axes (right).

#### Which phonons carry it

| Frequency (THz) | Particle conductivity at 300 K (mW/(m K)) |
| --- | --- |
| 0.00 to 0.71 | 89.8 |
| 0.71 to 1.41 | 26.0 |
| 1.41 to 2.12 | 6.7 |
| 2.12 to 2.83 | 3.4 |
| 2.83 to 3.53 | 2.2 |
| 3.53 to 4.24 | 1.3 |
| 4.24 to 4.95 | 0.9 |
| 4.95 to 5.65 | 1.9 |
| 5.65 to 6.36 | 0.6 |
| 6.36 to 7.07 | 0.5 |
| 7.07 to 7.77 | 0.0 |
| 7.77 to 8.48 | 0.2 |
| 8.48 to 9.19 | 0.0 |
| 9.19 to 9.89 | 0.0 |
| 9.89 to 10.60 | 0.0 |
| 10.60 to 11.31 | 0.9 |
| 11.31 to 12.01 | 1.3 |
| 12.01 to 12.72 | 0.0 |
| 12.72 to 13.43 | 0.0 |
| 13.43 to 14.13 | 4.2 |

| Mean free path up to (nm) | Share of the particle conductivity |
| --- | --- |
| 0.060 | 0.2% |
| 0.12 | 1.0% |
| 0.24 | 4.7% |
| 0.48 | 11.8% |
| 0.96 | 19.8% |
| 1.9 | 31.6% |
| 3.9 | 45.9% |
| 7.7 | 62.6% |
| 15 | 79.0% |
| 31 | 96.9% |

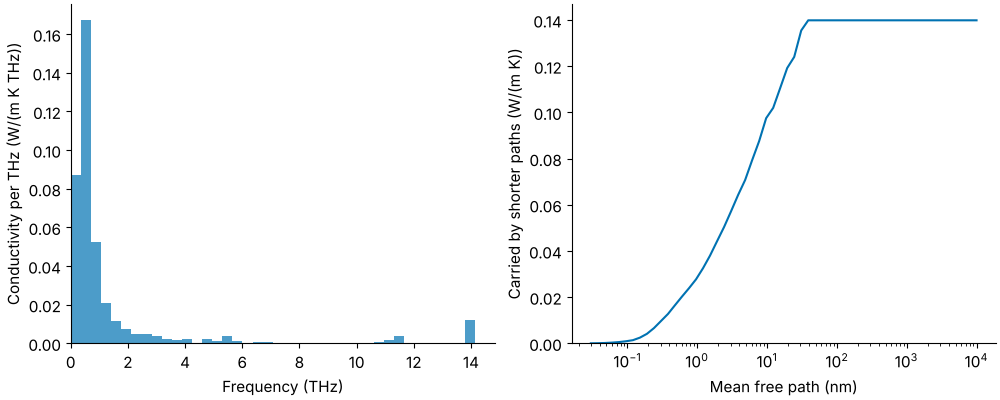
Which phonons of S12 carry the particle part of the conductivity at 300 K, by frequency (left) and accumulated over mean free path (right). Half of it comes from under 0.5 THz, and half from paths shorter than 4.8 nm.

Walls a distance L apart add a rate of about v/L to each mode. This is the mean conductivity with them, taking the terms between branches as unchanged, beside that of an isotopically pure crystal.

| T (K) | Large crystal | L = 10 nm | L = 30 nm | L = 100 nm | L = 1,000 nm | No isotopes |
| --- | --- | --- | --- | --- | --- | --- |
| 100 | 0.491 | 0.257 | 0.337 | 0.413 | 0.479 | 0.493 |
| 300 | 0.271 | 0.222 | 0.245 | 0.260 | 0.269 | 0.271 |
| 600 | 0.228 | 0.212 | 0.221 | 0.226 | 0.228 | 0.229 |

#### Convergence

At 300 K, as means over directions in W/(m K):

| Run | Wave vectors | Range of the constants (Å) | As particles | Between branches | Total |
| --- | --- | --- | --- | --- | --- |
| Main | 240 | 7.07 | 0.140 | 0.131 | 0.271 |
| Coarser mesh | 96 | 7.07 | 0.121 | 0.133 | 0.254 |
| Coarser mesh and shorter range | 96 | 5.80 | 0.121 | 0.132 | 0.253 |

The bar below also uses the test against r²SCAN+rVV10 that was made for the thermal expansion, in which the potential's harmonic forces were 1.02 times DFT's, and its anharmonic ones 1.01 times.

The runs' differences give an error bar on the mean at 300 K. Where the finer mesh gives more, what a mesh misses is taken to go as its spacing. The particle part goes as the harmonic constants to the power 3.5, over the square of the cubic ones, and the coherence roughly as the root of the harmonic ones. Scaling each set to match DFT's forces gives the last two rows.

| Source | Arithmetic | Change (W/(m K)) |
| --- | --- | --- |
| Mesh, carried on to an endless one | (0.271 − 0.254)/(∛(240/96) − 1) | 0.048 |
| Range of the constants | 0.253 − 0.254 | −0.001 |
| The potential against DFT, in the particle part | 0.140 × (1.01²/1.02^3.5 − 1) | −0.007 |
| The potential against DFT, in the coherence | 0.131 × (1/√1.02 − 1) | −0.001 |

The root of the sum of their squares is 0.049 W/(m K).

A finite mesh misses the longest sound waves, and relaxation times treat collisions that keep the crystal momentum as if they resisted the flow. Both tend to make the value too low, and leaving out four-phonon scattering and defects makes it too high.

### The polymorph's values

At 300 K the mean is 0.27 ± 0.05 W/(m K). That bar is the mean's alone, and covers the mesh and the range of the third-order constants, and the potential's difference from DFT. It doesn't cover the harmonic supercell's size, four-phonon scattering, the shift of frequencies with temperature or defects, which may matter more.

At 300 K S12 conducts 0.263, 0.276 and 0.292 W/(m K) along its conventional axes a, b and c. Half of its particle part comes from mean free paths under 4.8 nm, and grains of 30 nm would bring the mean down to 0.245 W/(m K).

With the force constants interpolated between the supercell's own wave vectors, S12 has imaginary modes down to 0.10i THz, which are left out of any sum that meets them. At q = (1/8, 1/8, 0) in the conventional cell's reciprocal axes, interpolation gives 0.10i THz, and a supercell that holds that wave vector gives 0.23 THz. So that mode is an artefact of the interpolation. In S12 48% of the rms force at 600 K isn't harmonic, so its values at that temperature and above are rough. For Li in S12 54% of the rms force isn't harmonic at 300 K, so that element's motion is rough from there. No separate long-range electric term is added to the phonons, so the splitting of longitudinal from transverse optical modes is missing at Γ and rough near it. The values are for a perfect crystal, and assume that the phase survives at each temperature.

The terms between branches here have Lorentzian lines, which overstate the pairs of modes that lie far apart in frequency. A rough test took the modes as damped oscillators instead, with 16 wave vectors, a small supercell and the widths found before. At 300 K it lowers the mean conductivity of S12 by 6%, or 7% in the worst direction. So the values with Lorentzians are probably too high by about that much, which their bars don't cover.

Further known sources of error: the Lorentzian lines, which overstate the terms between branches.

## Inelastic neutron scattering of polymorph S12

The phonons here are calculated in the learned interatomic potential that was used for the structure search.

A neutron that creates a phonon loses that phonon's energy, so the scattering at each momentum transfer Q maps the spectrum. For one mode of angular frequency ω and eigenvector e, the strength is |Σ b·exp(−Q·U·Q/2)·(Q·e)/√m|²·(n + 1)·ħ/(2ω). Σ runs over the primitive cell's N atoms, b is the natural element's coherent scattering length in pymatgen's table, U the atom's mean square displacement, m its mass and n the mode's occupation. The dynamical matrix is taken at Q with the atoms' positions in its phases, so e already holds the phase factor through which the atoms interfere. S(Q, E) is the sum of the strengths in an energy bin, averaged over the directions of Q, and divided by N and by the bin's width. Modes under 0.1 THz are left out.

### Polymorph S12

The phonons are the learned potential's, from a supercell of 182 atoms. In each of 40 shells of Q, 0.25 1/Å thick, 100 vectors were drawn at random. The table gives S(Q, E) in thousandths of fm² per meV and atom, averaged over ranges of Q in 1/Å. Empty rows are skipped. Below the optical modes the scattering comes from few of the vectors, and is the least sure. Warming fills the low modes, but its thermal factor also weakens every one-phonon line, so the warm spectrum can lie under the cold one at high energies.

| Energy (meV) | 20 K, Q 0 to 2 | 20 K, Q 2 to 4 | 20 K, Q 4 to 6 | 20 K, Q 6 to 8 | 20 K, Q 8 to 10 | 300 K, Q 2 to 10 |
| --- | --- | --- | --- | --- | --- | --- |
| 0.0 to 1.5 | 4.5 | 100.5 | 210.3 | 370.9 | 590.5 | 894.0 |
| 1.5 to 3.0 | 15.8 | 143.6 | 353.9 | 623.5 | 938.0 | 999.3 |
| 3.0 to 4.6 | 17.0 | 148.4 | 373.7 | 641.2 | 931.8 | 759.2 |
| 4.6 to 6.1 | 12.8 | 105.8 | 255.0 | 451.1 | 650.1 | 406.7 |
| 6.1 to 7.6 | 13.4 | 101.6 | 254.6 | 445.7 | 644.2 | 362.3 |
| 7.6 to 9.1 | 10.8 | 77.9 | 190.6 | 323.8 | 484.7 | 222.5 |
| 9.1 to 10.6 | 4.8 | 35.5 | 90.1 | 162.6 | 229.8 | 101.0 |
| 10.6 to 12.2 | 4.8 | 35.4 | 93.5 | 161.5 | 237.6 | 93.6 |
| 12.2 to 13.7 | 5.0 | 35.5 | 86.1 | 158.2 | 231.7 | 75.5 |
| 13.7 to 15.2 | 3.6 | 26.8 | 64.1 | 109.3 | 166.7 | 48.3 |
| 15.2 to 16.7 | 3.9 | 24.5 | 65.4 | 119.9 | 171.6 | 53.7 |
| 16.7 to 18.2 | 2.2 | 15.3 | 39.9 | 72.0 | 102.5 | 34.5 |
| 18.2 to 19.8 | 1.5 | 8.1 | 19.4 | 34.0 | 51.3 | 16.2 |
| 19.8 to 21.3 | 1.7 | 8.2 | 22.9 | 41.5 | 61.1 | 17.7 |
| 21.3 to 22.8 | 2.3 | 11.1 | 30.0 | 53.8 | 79.5 | 22.3 |
| 22.8 to 24.3 | 0.7 | 3.2 | 8.7 | 14.7 | 22.1 | 6.0 |
| 24.3 to 25.8 | 0.4 | 2.7 | 5.0 | 8.8 | 11.3 | 2.9 |
| 25.8 to 27.4 | 1.5 | 8.6 | 22.1 | 39.3 | 54.7 | 10.6 |
| 27.4 to 28.9 | 0.8 | 5.3 | 12.0 | 18.0 | 21.6 | 5.6 |
| 28.9 to 30.4 | 0.1 | 0.6 | 1.8 | 2.4 | 2.7 | 0.8 |
| 31.9 to 33.4 | 0.4 | 2.7 | 5.4 | 7.4 | 8.0 | 2.3 |
| 33.4 to 35.0 | 0.3 | 2.3 | 4.9 | 6.9 | 8.6 | 2.0 |
| 44.1 to 45.6 | 0.4 | 1.6 | 4.7 | 8.0 | 11.4 | 1.9 |
| 45.6 to 47.1 | 0.6 | 2.5 | 7.1 | 14.2 | 18.2 | 3.0 |
| 47.1 to 48.6 | 0.3 | 1.4 | 4.1 | 7.6 | 8.9 | 1.6 |
| 56.2 to 57.8 | 0.3 | 1.3 | 3.8 | 5.7 | 8.1 | 1.4 |
| 57.8 to 59.3 | 0.3 | 0.9 | 3.4 | 5.0 | 7.2 | 1.2 |

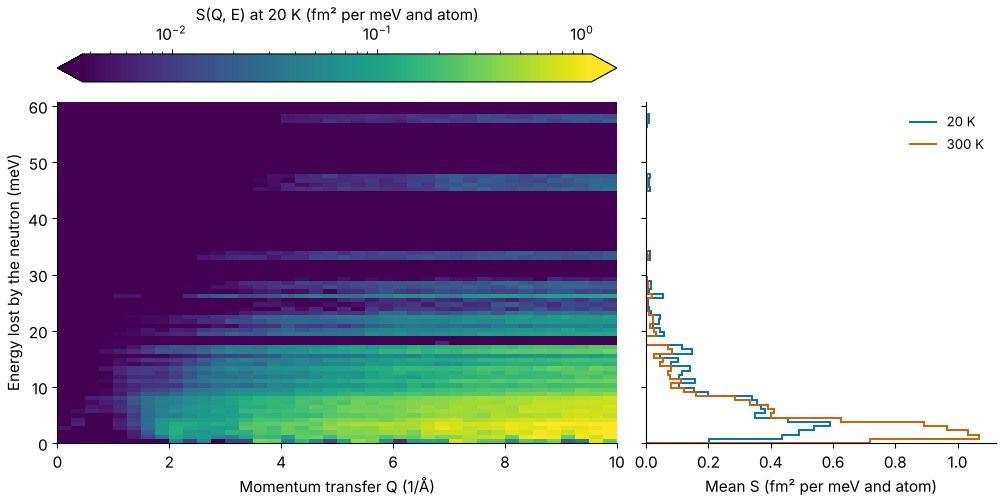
The coherent one-phonon scattering by a powder of S12 at 20 K (left, on a logarithmic scale), and its mean over Q from 2 to 10 1/Å at two temperatures (right). The speckle comes from sampling 100 vectors in each shell of Q.

These are the peaks of the mean spectrum at 20 K. A peak is a bin, 0.76 meV wide, that stands over three combined standard errors above the dip between it and any higher one. The search starts after the first bin that lies wholly above 0.1 THz, and at most the ten highest are listed.

| Energy (meV) | THz | S (fm² per meV and atom) | Standard error of S over ten batches of directions |
| --- | --- | --- | --- |
| 3.4 | 0.83 | 0.5908 | ±0.0074 |
| 5.7 | 1.38 | 0.3830 | ±0.0068 |
| 11.0 | 2.66 | 0.1578 | ±0.0032 |
| 13.3 | 3.22 | 0.1420 | ±0.0013 |
| 14.8 | 3.58 | 0.1027 | ±0.0018 |
| 16.3 | 3.95 | 0.1458 | ±0.0012 |
| 19.4 | 4.69 | 0.0564 | ±0.0012 |
| 22.4 | 5.42 | 0.0455 | ±0.0008 |
| 26.2 | 6.34 | 0.0535 | ±0.0009 |
| 27.7 | 6.71 | 0.0145 | ±0.0004 |

### Limits

As a test, six supercells were drawn from the harmonic phonons' own distribution of displacements, with zero-point motion. This is the rms force that the harmonic constants miss in them, as a share of the whole, at the first of 100, 300 and 600 K where it passes 40%. A large share need not shift an element's mean frequency much.

| T (K) | All atoms of S12 | Li | Al | Br | Er | Pb |
| --- | --- | --- | --- | --- | --- | --- |
| 300 | 35% | 54% | 30% | 36% | 26% | 38% |
| 600 | 48% | 70% | 39% | 49% | 41% | 50% |

The bars cover the sampling alone. Incoherent scattering, absorption, scattering by several phonons and the modes' widths are left out, as is which Q and E an instrument can reach. With the force constants interpolated between the supercell's own wave vectors, S12 has imaginary modes down to 0.10i THz, which are left out of any sum that meets them. At q = (1/8, 1/8, 0) in the conventional cell's reciprocal axes, interpolation gives 0.10i THz, and a supercell that holds that wave vector gives 0.23 THz. So that mode is an artefact of the interpolation. In S12 48% of the rms force at 600 K isn't harmonic, so its values at that temperature and above are rough. For Li in S12 54% of the rms force isn't harmonic at 300 K, so that element's motion is rough from there. No separate long-range electric term is added to the phonons, so the splitting of longitudinal from transverse optical modes is missing at Γ and rough near it.

## Local structure and the atoms' vibrations of polymorph S12

The phonons here are calculated in the learned interatomic potential that was used for the structure search.

Total scattering and X-ray absorption fine structure see distances between atoms, blurred by vibration. Neighbours tend to move together, so the blur is less than their separate motions would give. For two atoms joined by the unit vector d, the mean square relative displacement is σ² = d·U₁·d + d·U₂·d − 2⟨(d·u₁)(d·u₂)⟩, where U is an atom's own mean square displacement and the last term is summed over all the phonons with their phases.

### Polymorph S12

The phonons are the learned potential's, from a supercell of 182 atoms and a mesh of 10×8×8 wave vectors. Distances are those of its static structure, with no thermal expansion.

#### Near contacts

Each row is a set of contacts that symmetry makes equal, in the first shell of its two elements. Two elements are listed if their shortest distance is within 1.25 times the larger of their nearest-neighbour distances. A shell ends at the widest gap in their distances that begins within 1.35 times the shortest. σ² is in Å². The last column is the share of the two atoms' separate motion at 300 K that their moving together removes.

| Pair | Length (Å) | In the primitive cell | σ² at 20 K | σ² at 100 K | σ² at 200 K | σ² at 300 K | σ² at 450 K | σ² at 600 K | Correlation |
| --- | --- | --- | --- | --- | --- | --- | --- | --- | --- |
| Li–Br | 2.586 | 2 | 0.0116 | 0.0129 | 0.0180 | 0.0246 | 0.0352 | 0.0461 | 74% |
| Li–Br | 2.626 | 2 | 0.0118 | 0.0137 | 0.0196 | 0.0270 | 0.0387 | 0.0508 | 69% |
| Li–Br | 2.704 | 2 | 0.0149 | 0.0192 | 0.0302 | 0.0428 | 0.0624 | 0.0825 | 43% |
| Li–Br | 2.806 | 2 | 0.0141 | 0.0211 | 0.0345 | 0.0493 | 0.0722 | 0.0955 | 30% |
| Li–Br | 2.849 | 2 | 0.0172 | 0.0272 | 0.0462 | 0.0668 | 0.0984 | 0.1304 | 24% |
| Li–Br | 3.224 | 2 | 0.0185 | 0.0389 | 0.0699 | 0.1024 | 0.1518 | 0.2016 | 6% |
| Al–Br | 2.231 | 2 | 0.0019 | 0.0019 | 0.0021 | 0.0025 | 0.0033 | 0.0042 | 95% |
| Al–Br | 2.320 | 2 | 0.0023 | 0.0024 | 0.0029 | 0.0036 | 0.0049 | 0.0063 | 95% |
| Al–Br | 2.329 | 2 | 0.0024 | 0.0025 | 0.0030 | 0.0038 | 0.0051 | 0.0066 | 94% |
| Al–Br | 2.347 | 2 | 0.0025 | 0.0026 | 0.0032 | 0.0040 | 0.0055 | 0.0071 | 93% |
| Er–Br | 2.706 | 2 | 0.0018 | 0.0021 | 0.0033 | 0.0046 | 0.0068 | 0.0089 | 89% |
| Er–Br | 2.711 | 2 | 0.0018 | 0.0022 | 0.0035 | 0.0050 | 0.0072 | 0.0095 | 91% |
| Er–Br | 2.728 | 2 | 0.0019 | 0.0024 | 0.0037 | 0.0053 | 0.0077 | 0.0102 | 90% |
| Er–Br | 2.793 | 2 | 0.0020 | 0.0027 | 0.0044 | 0.0062 | 0.0091 | 0.0121 | 87% |
| Er–Br | 2.825 | 2 | 0.0022 | 0.0030 | 0.0050 | 0.0072 | 0.0106 | 0.0141 | 83% |
| Er–Br | 2.827 | 2 | 0.0022 | 0.0030 | 0.0051 | 0.0073 | 0.0108 | 0.0142 | 86% |
| Pb–Br | 2.899 | 2 | 0.0025 | 0.0039 | 0.0068 | 0.0099 | 0.0147 | 0.0195 | 82% |
| Pb–Br | 3.048 | 2 | 0.0031 | 0.0059 | 0.0107 | 0.0158 | 0.0235 | 0.0313 | 74% |
| Pb–Br | 3.062 | 2 | 0.0034 | 0.0066 | 0.0121 | 0.0179 | 0.0266 | 0.0354 | 73% |
| Pb–Br | 3.083 | 2 | 0.0032 | 0.0061 | 0.0111 | 0.0164 | 0.0244 | 0.0325 | 74% |
| Pb–Br | 3.129 | 2 | 0.0036 | 0.0072 | 0.0135 | 0.0199 | 0.0297 | 0.0395 | 70% |
| Pb–Br | 3.214 | 2 | 0.0041 | 0.0091 | 0.0172 | 0.0255 | 0.0381 | 0.0507 | 57% |
| Pb–Br | 3.249 | 2 | 0.0045 | 0.0106 | 0.0202 | 0.0300 | 0.0448 | 0.0597 | 53% |

Where a shell is narrow, a measurement sees its thermal σ² and the static variance of its lengths added together. By kind, and split at any gap of over 0.2 Å, these are:

| Pair | Contacts in the primitive cell | Mean length (Å) | Static variance (Å²) | Thermal σ² at 20 K (Å²) | At 300 K | Range of lengths (Å) | Range of σ² at 300 K |
| --- | --- | --- | --- | --- | --- | --- | --- |
| Li–Br from 2.59 Å | 10 | 2.714 | 0.0102 | 0.0139 | 0.0421 | 2.586 to 2.849 | 0.0246 to 0.0668 |
| Li–Br from 3.22 Å | 2 | 3.224 | 0.0000 | 0.0185 | 0.1024 | 3.224 to 3.224 | 0.1024 to 0.1024 |
| Al–Br | 8 | 2.307 | 0.0020 | 0.0023 | 0.0035 | 2.231 to 2.347 | 0.0025 to 0.0040 |
| Er–Br | 12 | 2.765 | 0.0027 | 0.0020 | 0.0059 | 2.706 to 2.827 | 0.0046 to 0.0073 |
| Pb–Br | 14 | 3.098 | 0.0115 | 0.0035 | 0.0194 | 2.899 to 3.249 | 0.0099 to 0.0300 |

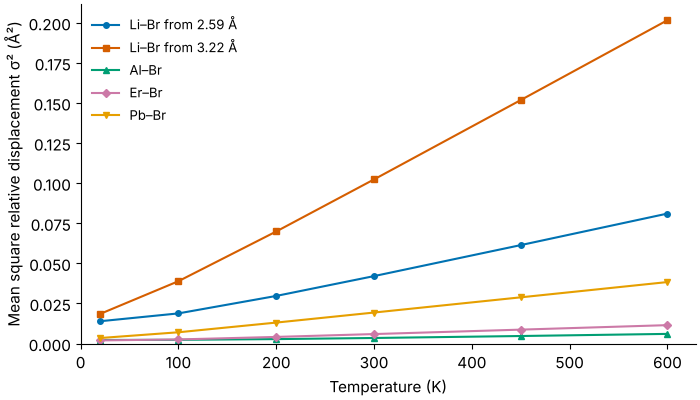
The mean σ² of each kind of near contact in S12. A stiff bond has a small value that rises slowly.

#### Pair distribution

Every pair within 13.5 Å adds a Gaussian of variance σ² at its distance. With ρᵢⱼ(r) the pairs of two elements per Å and per atom, each counted from both of its atoms, ρ the atoms per Å³ and w an element's weight, G(r) = Σ wᵢ·wⱼ·ρᵢⱼ(r)/(⟨w⟩²·r) − 4πr·ρ. Here ρ = 1/31.124. For X-rays w is taken as the atomic number, and for neutrons it is the natural element's scattering length in pymatgen's table. That length is negative for Li, whose pairs with the other elements give negative peaks. At 300 K, in 1/Å²:

| r (Å) | X-rays | neutrons |
| --- | --- | --- |
| 1.20 | −0.48 | −0.48 |
| 1.30 | −0.52 | −0.52 |
| 1.40 | −0.57 | −0.57 |
| 1.50 | −0.61 | −0.61 |
| 1.60 | −0.65 | −0.65 |
| 1.70 | −0.69 | −0.69 |
| 1.80 | −0.73 | −0.73 |
| 1.90 | −0.77 | −0.77 |
| 2.00 | −0.81 | −0.81 |
| 2.10 | −0.84 | −0.84 |
| 2.20 | −0.69 | −0.53 |
| 2.30 | −0.48 | −0.13 |
| 2.40 | −0.73 | −0.63 |
| 2.50 | −0.95 | −1.11 |
| 2.60 | −0.48 | −0.81 |
| 2.70 | 1.24 | 0.57 |
| 2.80 | 1.48 | 0.79 |
| 2.90 | 0.75 | 0.25 |
| 3.00 | 0.46 | 0.04 |
| 3.10 | 0.40 | 0.02 |
| 3.20 | 0.01 | −0.27 |
| 3.30 | −0.51 | −0.66 |
| 3.40 | −0.79 | −0.81 |
| 3.50 | −0.66 | −0.52 |
| 3.60 | −0.04 | 0.37 |
| 3.70 | 0.84 | 1.56 |
| 3.80 | 1.45 | 2.38 |
| 3.90 | 1.46 | 2.37 |
| 4.00 | 1.03 | 1.72 |
| 4.10 | 0.58 | 0.96 |
| 4.20 | 0.29 | 0.39 |
| 4.30 | 0.20 | 0.07 |
| 4.40 | 0.11 | −0.13 |
| 4.50 | −0.19 | −0.37 |
| 4.60 | −0.51 | −0.61 |
| 4.70 | −0.66 | −0.75 |
| 4.80 | −0.67 | −0.83 |
| 4.90 | −0.66 | −0.87 |
| 5.00 | −0.72 | −0.93 |
| 5.10 | −0.83 | −0.99 |
| 5.20 | −0.91 | −0.99 |
| 5.30 | −0.85 | −0.88 |
| 5.40 | −0.60 | −0.57 |
| 5.50 | −0.29 | −0.22 |
| 5.60 | −0.24 | −0.20 |
| 5.70 | −0.30 | −0.33 |
| 5.80 | −0.23 | −0.30 |
| 5.90 | −0.06 | −0.19 |
| 6.00 | 0.12 | −0.06 |
| 6.10 | 0.29 | 0.06 |
| 6.20 | 0.44 | 0.20 |
| 6.30 | 0.58 | 0.36 |
| 6.40 | 0.74 | 0.57 |
| 6.50 | 0.91 | 0.80 |
| 6.60 | 1.03 | 1.00 |
| 6.70 | 1.01 | 1.08 |
| 6.80 | 0.78 | 0.95 |
| 6.90 | 0.37 | 0.62 |
| 7.00 | −0.06 | 0.22 |
| 7.10 | −0.38 | −0.11 |
| 7.20 | −0.55 | −0.29 |
| 7.30 | −0.62 | −0.33 |
| 7.40 | −0.60 | −0.28 |
| 7.50 | −0.51 | −0.17 |
| 7.60 | −0.37 | −0.02 |
| 7.70 | −0.21 | 0.10 |
| 7.80 | −0.13 | 0.11 |
| 7.90 | −0.19 | −0.04 |
| 8.00 | −0.35 | −0.28 |

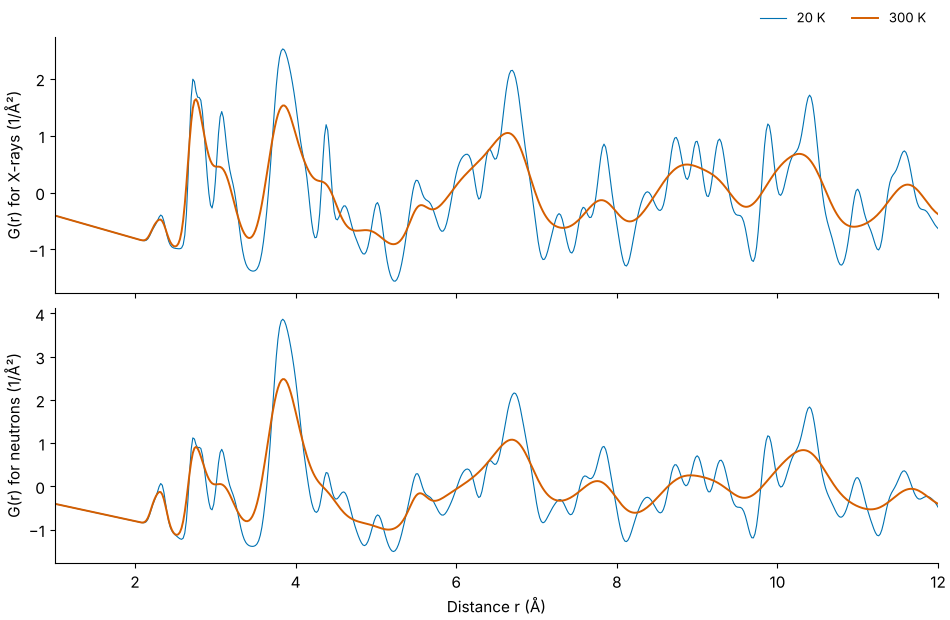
The reduced pair distribution function of S12 at 20 and 300 K, weighted for X-rays and for neutrons. The peaks' widths come from harmonic vibration alone, with no instrument's blur.

#### Kinetic energies and isotopes

An atom's kinetic energy K is half of its share of every mode's energy, and its mean force constant is its mass times its mean square angular frequency. K exceeds the classical 3kT/2 by an amount that, when hot, goes as the force constant over the mass, so among one element's sites the stiffest draws the heavy isotopes most. Modes too soft to count elsewhere are given their classical energy here. For a nominal isotope one unit heavier than the element's mean mass m, whether or not it has one, ln β = (K/kT − 3/2)/(m + 1), to first order in the mass. For the first site below at 300 K that is (42.445/25.852 − 1.5)/(6.94 + 1) = 17.87×10⁻³. Between two phases at equilibrium the difference of their 1000 ln β is the vibrational part of the fractionation, per thousand. In the heaviest elements the nucleus's size matters more.

| Element | Atoms | Nearest neighbour (Å) | K at 20 K (meV) | K at 300 K | K at 600 K | Force constant (N/m) | 1000 ln β at 300 K | At 600 K |
| --- | --- | --- | --- | --- | --- | --- | --- | --- |
| Li | 2 | 2.586 | 20.306 | 42.445 | 79.420 | 21 | 17.87 | 4.54 |
| Al | 2 | 2.231 | 32.107 | 48.322 | 82.551 | 217 | 13.19 | 3.45 |
| Br | 2 | 2.586 | 9.500 | 39.774 | 78.058 | 64 | 0.48 | 0.12 |
| Br | 2 | 2.704 | 8.976 | 39.617 | 77.978 | 54 | 0.40 | 0.10 |
| Br | 2 | 2.231 | 9.288 | 40.139 | 78.261 | 90 | 0.65 | 0.17 |
| Br | 2 | 2.347 | 9.634 | 39.918 | 78.135 | 74 | 0.54 | 0.14 |
| Br | 2 | 2.329 | 9.722 | 39.975 | 78.166 | 78 | 0.57 | 0.15 |
| Br | 2 | 2.806 | 9.209 | 39.583 | 77.960 | 51 | 0.38 | 0.10 |
| Br | 2 | 2.711 | 9.831 | 39.780 | 78.060 | 64 | 0.48 | 0.12 |
| Br | 2 | 2.793 | 10.217 | 39.822 | 78.081 | 67 | 0.50 | 0.13 |
| Br | 2 | 2.320 | 9.566 | 39.973 | 78.166 | 78 | 0.57 | 0.15 |
| Er | 2 | 2.706 | 10.266 | 39.972 | 78.158 | 160 | 0.27 | 0.07 |
| Pb | 2 | 2.899 | 5.841 | 39.130 | 77.733 | 58 | 0.07 | 0.02 |

### Limits

As a test, six supercells were drawn from the harmonic phonons' own distribution of displacements, with zero-point motion. This is the rms force that the harmonic constants miss in them, as a share of the whole, at the first of 100, 300 and 600 K where it passes 40%. A large share need not shift an element's mean frequency much.

| T (K) | All atoms of S12 | Li | Al | Br | Er | Pb |
| --- | --- | --- | --- | --- | --- | --- |
| 300 | 35% | 54% | 30% | 36% | 26% | 38% |
| 600 | 48% | 70% | 39% | 49% | 41% | 50% |

The motion is harmonic, so the peaks are symmetric. These values have no error bar of their own. With the force constants interpolated between the supercell's own wave vectors, S12 has imaginary modes down to 0.10i THz, which are left out of any sum that meets them. At q = (1/8, 1/8, 0) in the conventional cell's reciprocal axes, interpolation gives 0.10i THz, and a supercell that holds that wave vector gives 0.23 THz. So that mode is an artefact of the interpolation. In S12 48% of the rms force at 600 K isn't harmonic, so its values at that temperature and above are rough. For Li in S12 54% of the rms force isn't harmonic at 300 K, so that element's motion is rough from there. No separate long-range electric term is added to the phonons, so the splitting of longitudinal from transverse optical modes is missing at Γ and rough near it.

## Optical properties of LiErAlPbBr9 in polymorph S12

It is one ordered structure, in space group P-1.

#### Set-up

The cell has 26 atoms, and these vectors in Å, which fix the axes x, y and z and all fractional coordinates: a₁ = (7.8668, -0.0230, -0.0036); a₂ = (-0.0451, 9.9111, -0.0299); a₃ = (-3.3602, -0.8078, 10.4817). The 4f electrons of Er are kept in the core, so their levels, moments and transitions are left out. The ground state is that of r²SCAN+rVV10 in VASP, at 600 eV on a 3×3×2 mesh, with 188 valence electrons.

```
       N       E                     dE             d eps       ncg     rms          rms(c)
DAV:   1    -0.475389189820E+03   -0.47539E+03   -0.45175E+00  3345   0.112E+01    0.291E+00
DAV:   2    -0.475368487784E+03    0.20702E-01   -0.30761E-01  3960   0.272E+00    0.195E+00
DAV:   3    -0.475362447274E+03    0.60405E-02   -0.11576E-01  3825   0.140E+00    0.800E-01
DAV:   4    -0.475361188342E+03    0.12589E-02   -0.18018E-02  3900   0.464E-01    0.286E-01
DAV:   5    -0.475360987267E+03    0.20107E-03   -0.24536E-03  3750   0.163E-01    0.659E-02
DAV:   6    -0.475360968244E+03    0.19023E-04   -0.40257E-04  4065   0.858E-02    0.437E-02
DAV:   7    -0.475360962559E+03    0.56848E-05   -0.10652E-04  3090   0.371E-02    0.108E-02
DAV:   8    -0.475360962879E+03   -0.32007E-06   -0.95646E-06  1875   0.228E-02
   1 F= -.47536096E+03 E0= -.47536096E+03  d E =-.125785E-17
```

Its density was then held while many empty bands were found on other meshes. ε₂ is the sum of the squared dipoles of all the vertical transitions at each energy, integrated by tetrahedra, and ε₁ follows from it by the Kramers–Kronig relation. This treats electrons and holes as independent, so it has no excitons, no local fields and no transitions that need a phonon. These are the optical run's main settings.

```
ENCUT = 600
NBANDS = 326
ISMEAR = -5
SIGMA = 0.03
METAGGA = R2SCAN
LUSE_VDW = True
BPARAM = 11.95
CPARAM = 0.0093
ICHARG = 11
LOPTICS = True
OMEGAMAX = 120
NEDOS = 12001
CSHIFT = 1e-06
```

#### Convergence

On the 3×2×2 mesh VASP's real part begins with the static tensor:

```
  frequency dependent      REAL DIELECTRIC FUNCTION (independent particle, no local field effects) density-density
     E(ev)        X           Y           Z          XY          YZ          ZX
    0.000000    3.861191    3.909416    3.804017    0.014091   -0.040514    0.000384
```

On the 4×3×3 mesh VASP's real part begins with the static tensor:

```
  frequency dependent      REAL DIELECTRIC FUNCTION (independent particle, no local field effects) density-density
     E(ev)        X           Y           Z          XY          YZ          ZX
    0.000000    3.863034    3.913456    3.806841    0.014046   -0.039990    0.001371
```

| Mesh | Distinct points | Bands | Complete to (eV) | Least direct gap (eV) | ε₁(0) along x | Along y | Along z | Mean |
| --- | --- | --- | --- | --- | --- | --- | --- | --- |
| 3×2×2 | 8 | 330 | 24.77 | 3.690 | 3.861 | 3.909 | 3.804 | 3.858 |
| 4×3×3 | 19 | 360 | 26.65 | 3.704 | 3.863 | 3.913 | 3.807 | 3.861 |

A run is complete up to its top band's lowest level, measured from the valence top. VASP rounds the number of bands up to suit its processors, so two meshes can have unlike numbers. The finer mesh is the one used from here on. As a check, the static limit was also summed directly from the dipoles at the mesh's points, as ε = 1 + (8π e²/V) Σ w r²/ΔE, where r² is the squared dipole as a mean over x, y and z, with e² = 14.400 eV Å, V = 816.92 Å³ and w each point's weight with its spins. That gives 3.862, against 3.861 from VASP. Up to 22 eV, where both runs are complete, this sum is 3.803 on the coarser mesh and 3.801 on the finer. The table shows how this sum and the oscillator strengths build up with the transitions' energy.

| Up to (eV) | ε₁(0) so far | Electrons' worth of strength |
| --- | --- | --- |
| 4 | 1.001 | 0.01 |
| 5 | 1.254 | 3.32 |
| 6 | 1.834 | 13.59 |
| 7 | 2.100 | 20.18 |
| 8 | 2.408 | 30.54 |
| 9 | 2.736 | 44.55 |
| 10 | 3.009 | 59.08 |
| 11 | 3.224 | 73.09 |
| 12 | 3.400 | 86.80 |
| 14 | 3.590 | 105.51 |
| 16 | 3.681 | 117.43 |
| 18 | 3.735 | 126.67 |
| 20 | 3.773 | 134.65 |
| 22 | 3.801 | 142.01 |
| 24 | 3.814 | 145.96 |
| 26 | 3.822 | 149.04 |
| 28 | 3.827 | 151.26 |
| 30 | 3.840 | 157.83 |
| all | 3.862 | 175.13 |

A complete set of bands would give about the cell's 188 electrons, so 13 are missing, all in transitions above 26.65 eV. One electron's strength at the energy ΔE adds (4π e² ħ²/mV)/ΔE² = 1.69 eV²/ΔE² to the static permittivity. So the permittivity here is too low, by at most 13 × 1.69/26.65² = 0.03, and by less as far as those transitions lie higher.

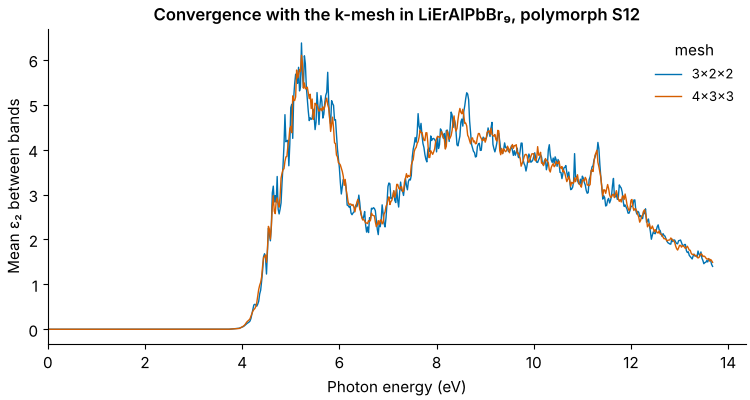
The mean ε₂ of transitions between bands on each k-mesh, as calculated, with no shift and no further smoothing.

#### The gap

The band edges were sought on the finer mesh and in a further run at the held density, at Γ and at the band edges' own points. These are VASP's levels in eV round the gap, where the edges and the least direct gap lie.

```
 k-point     2 :       0.0000   -0.5000    0.0000
  band No.  band energies     occupation
     93      -0.6146      2.00000
     94      -0.3982      2.00000
     95       3.2918      0.00000
     96       3.5362      0.00000
```

So r²SCAN+rVV10 has the valence top at (0, -0.5, 0) and the conduction bottom at (0, -0.5, 0), and its gap is 3.2918 − (-0.3982) = 3.690 eV. The least direct gap is 3.690 eV, at (0, -0.5, 0).

A semilocal functional tends to make gaps too narrow, so the levels were calculated again in the hybrid HSE06. A gap needs fewer k-points than a spectrum does. It was run at 500 eV on a 2×2×2 mesh, with the band edges' own points added at no weight where the mesh lacks them. r²SCAN was run first with the same settings and no rVV10, to give the starting orbitals and a gap to compare with.

```
 k-point     3 :       0.0000    0.5000    0.0000
  band No.  band energies     occupation
     93      -0.6064      2.00000
     94      -0.3904      2.00000
     95       3.3295      0.00000
     96       3.5677      0.00000
```

Its gap is 3.3295 − (-0.3904) = 3.720 eV, and its least direct gap among these few points 3.720 eV. The hybrid then took these settings and cycles.

```
ENCUT = 500
NBANDS = 120
GGA = PE
LHFCALC = True
HFSCREEN = 0.20787
PRECFOCK = Fast
```

```
       N       E                     dE             d eps       ncg     rms          rms(c)
DAV:   1    -0.114806567066E+03   -0.11481E+03   -0.73492E+00  3030   0.214E+01    0.831E+00
DAV:   2    -0.114770577525E+03    0.35990E-01   -0.27019E-01  3405   0.307E+00    0.741E+00
DAV:   3    -0.114719303825E+03    0.51274E-01   -0.66391E-02  2985   0.202E+00    0.571E+00
DAV:   4    -0.114701868800E+03    0.17435E-01   -0.29027E-02  3240   0.133E+00    0.440E+00
DAV:   5    -0.114695940046E+03    0.59288E-02   -0.90593E-03  2220   0.758E-01    0.331E+00
DAV:   6    -0.114693904555E+03    0.20355E-02   -0.51466E-03  2835   0.500E-01    0.246E+00
DAV:   7    -0.114693165411E+03    0.73914E-03   -0.14142E-03  1785   0.285E-01    0.183E+00
DAV:   8    -0.114692855721E+03    0.30969E-03   -0.47724E-04  1560   0.182E-01    0.136E+00
DAV:   9    -0.114692731224E+03    0.12450E-03   -0.27269E-04  1470   0.157E-01
   1 F= -.11469273E+03 E0= -.11469273E+03  d E =-.136197E-53
```

These are its levels at every point that was run.

```
 k-point     1 :       0.0000    0.0000    0.0000
  band No.  band energies     occupation
     93      -1.0869      2.00000
     94      -0.8934      2.00000
     95       3.5546      0.00000
     96       3.7471      0.00000
 k-point     2 :       0.5000    0.0000    0.0000
  band No.  band energies     occupation
     93      -1.1558      2.00000
     94      -1.1388      2.00000
     95       3.8689      0.00000
     96       3.8778      0.00000
 k-point     3 :       0.0000    0.5000    0.0000
  band No.  band energies     occupation
     93      -1.0881      2.00000
     94      -0.8729      2.00000
     95       3.4647      0.00000
     96       3.7187      0.00000
 k-point     4 :       0.5000    0.5000    0.0000
  band No.  band energies     occupation
     93      -1.1609      2.00000
     94      -1.0966      2.00000
     95       3.8171      0.00000
     96       3.8848      0.00000
 k-point     5 :       0.0000    0.0000    0.5000
  band No.  band energies     occupation
     93      -1.1809      2.00000
     94      -0.8977      2.00000
     95       3.6894      0.00000
     96       3.7538      0.00000
 k-point     6 :       0.5000    0.0000    0.5000
  band No.  band energies     occupation
     93      -1.1463      2.00000
     94      -1.0867      2.00000
     95       3.8143      0.00000
     96       3.8427      0.00000
 k-point     7 :       0.0000    0.5000    0.5000
  band No.  band energies     occupation
     93      -1.0942      2.00000
     94      -0.8804      2.00000
     95       3.6809      0.00000
     96       3.7132      0.00000
 k-point     8 :       0.5000    0.5000    0.5000
  band No.  band energies     occupation
     93      -1.1015      2.00000
     94      -1.0737      2.00000
     95       3.9018      0.00000
     96       3.9487      0.00000
```

The valence top lies at (0, 0.5, 0) and the conduction bottom at (0, 0.5, 0), so the gap is 3.4647 − (-0.8729) = 4.338 eV. Among these points the least direct gap is 4.338 eV, at (0, 0.5, 0). At the same settings the hybrid thus changes the gap by +0.618 eV. Those settings, with no rVV10, a lower cutoff and fewer points, take the gap from r²SCAN+rVV10's 3.690 to 3.720 eV, which no error bar here covers. Against the gap of the spectrum's own bands, HSE06's lies 4.3376 − 3.6900 = 0.6476 eV higher. Moving all their empty levels up by that puts their least direct gap at 3.690 + 0.648 = 4.34 eV.

For an error bar both were run again on a 2×1×1 mesh. First r²SCAN, then HSE06:

```
 k-point     3 :       0.0000   -0.5000    0.0000
  band No.  band energies     occupation
     93      -0.6056      2.00000
     94      -0.3924      2.00000
     95       3.3272      0.00000
     96       3.5648      0.00000
```

```
 k-point     3 :       0.0000   -0.5000    0.0000
  band No.  band energies     occupation
     93      -1.0836      2.00000
     94      -0.8714      2.00000
     95       3.4620      0.00000
     96       3.7172      0.00000
```

Here the gaps are 3.3272 − (-0.3924) = 3.720 eV and 3.4620 − (-0.8714) = 4.333 eV, so the hybrid's change is +0.614 eV. HSE06's gaps on the two meshes differ by |4.3376 − 4.3334| = 0.0042 eV.

Heavy atoms' orbitals make up part of the band edges, so r²SCAN was also run with spinors and spin–orbit coupling, self-consistently on a 2×2×1 mesh with the band edges' own points added. These are the edges without the coupling, and then with it, where each level holds one electron.

```
 k-point     3 :       0.0000    0.5000    0.0000
  band No.  band energies     occupation
     93      -0.6047      2.00000
     94      -0.3905      2.00000
     95       3.3283      0.00000
     96       3.5671      0.00000
```

```
 k-point     3 :       0.0000    0.5000    0.0000
  band No.  band energies     occupation
    185      -0.5859      1.00000
    186      -0.5859      1.00000
    187      -0.3435      1.00000
    188      -0.3435      1.00000
    189       2.6911      0.00000
    190       2.6911      0.00000
    191       2.9349      0.00000
    192       2.9349      0.00000
```

The gap goes from 3.3283 − (-0.3905) = 3.719 eV to 2.6911 − (-0.3435) = 3.035 eV, a change of -0.684 eV. Added to HSE06's gap, that gives 3.65 eV. The spectrum below leaves the coupling out.

#### Which transitions are allowed

A transition's oscillator strength along an axis is f = ΔE |r|² / (ħ²/2m), with r the dipole between its two states, read from VASP's file WAVEDER. It is added up over degenerate levels, for one spin. ħ²/2m is 3.810 eV Å². Here and below, physical constants are CODATA's. V1 is the highest filled band and C1 the lowest empty one. Here a transition counts as allowed if f reaches 0.05 along some axis, as forbidden if it stays under 0.001, and as weak in between. These are the lowest at the points of the further run, among those from at most the 11 highest filled bands to at most the 7 lowest empty ones, with r²SCAN+rVV10's own energies.

At (0, 0.333, 0):

| ΔE (eV) | From | To | r² along x, y, z (Å²) | f along x | f along y | f along z | Kind |
| --- | --- | --- | --- | --- | --- | --- | --- |
| 3.704 | V1 (Br p 99%) | C1 (Pb p 61% and Br p 16%) | 0.0027, 0.0295, 0.0060 | 0.0026 | 0.0286 | 0.0058 | weak |
| 3.933 | V2 (Br p 98%) | C1 (Pb p 61% and Br p 16%) | 0.0245, 0.0214, 0.0363 | 0.0253 | 0.0221 | 0.0375 | weak |
| 3.945 | V3 (Br p 98%) | C1 (Pb p 61% and Br p 16%) | 0.0010, 0.0042, 0.0005 | 0.0010 | 0.0043 | 0.0006 | weak |
| 3.951 | V1 (Br p 99%) | C2 (Pb p 59% and Br p 19%) | 0.0000, 0.0061, 0.0001 | 0.0000 | 0.0063 | 0.0001 | weak |
| 4.061 | V1 (Br p 99%) | C3 (Pb p 57%, Br p 19% and Er d 13%) | 0.0085, 0.0278, 0.0070 | 0.0091 | 0.0297 | 0.0074 | weak |
| 4.180 | V2 (Br p 98%) | C2 (Pb p 59% and Br p 19%) | 0.0138, 0.0019, 0.0218 | 0.0152 | 0.0021 | 0.0240 | weak |
| 4.192 | V3 (Br p 98%) | C2 (Pb p 59% and Br p 19%) | 0.0064, 0.0001, 0.0057 | 0.0071 | 0.0001 | 0.0063 | weak |
| 4.290 | V2 (Br p 98%) | C3 (Pb p 57%, Br p 19% and Er d 13%) | 0.0020, 0.0004, 0.0621 | 0.0022 | 0.0005 | 0.0699 | allowed |
| 4.290 | V4 (Br p 88%) | C1 (Pb p 61% and Br p 16%) | 0.0058, 0.0769, 0.0004 | 0.0066 | 0.0866 | 0.0005 | allowed |
| 4.302 | V3 (Br p 98%) | C3 (Pb p 57%, Br p 19% and Er d 13%) | 0.0008, 0.0008, 0.0005 | 0.0009 | 0.0009 | 0.0005 | forbidden |
| 4.309 | V5 (Br p 94%) | C1 (Pb p 61% and Br p 16%) | 0.0549, 0.1604, 0.0359 | 0.0621 | 0.1815 | 0.0406 | allowed |
| 4.323 | V1 (Br p 99%) | C4 (Er d 57%, Pb p 20% and Br p 14%) | 0.0012, 0.0162, 0.0004 | 0.0014 | 0.0184 | 0.0004 | weak |

At (0, -0.5, 0):

| ΔE (eV) | From | To | r² along x, y, z (Å²) | f along x | f along y | f along z | Kind |
| --- | --- | --- | --- | --- | --- | --- | --- |
| 3.690 | V1 (Br p 99%) | C1 (Pb p 61% and Br p 16%) | 0.0038, 0.0453, 0.0083 | 0.0037 | 0.0438 | 0.0080 | weak |
| 3.906 | V2 (Br p 98%) | C1 (Pb p 61% and Br p 16%) | 0.0000, 0.0000, 0.0000 | 0.0000 | 0.0000 | 0.0000 | forbidden |
| 3.925 | V3 (Br p 98%) | C1 (Pb p 61% and Br p 16%) | 0.0432, 0.0339, 0.0586 | 0.0445 | 0.0349 | 0.0604 | allowed |
| 3.934 | V1 (Br p 99%) | C2 (Pb p 58% and Br p 19%) | 0.0000, 0.0000, 0.0000 | 0.0000 | 0.0000 | 0.0000 | forbidden |
| 4.071 | V1 (Br p 99%) | C3 (Pb p 61% and Br p 21%) | 0.0090, 0.0467, 0.0087 | 0.0096 | 0.0499 | 0.0093 | weak |
| 4.151 | V2 (Br p 98%) | C2 (Pb p 58% and Br p 19%) | 0.0022, 0.0002, 0.0004 | 0.0024 | 0.0003 | 0.0004 | weak |
| 4.169 | V3 (Br p 98%) | C2 (Pb p 58% and Br p 19%) | 0.0000, 0.0000, 0.0000 | 0.0000 | 0.0000 | 0.0000 | forbidden |
| 4.284 | V4 (Br p 92%) | C1 (Pb p 61% and Br p 16%) | 0.0000, 0.0000, 0.0000 | 0.0000 | 0.0000 | 0.0000 | forbidden |
| 4.287 | V2 (Br p 98%) | C3 (Pb p 61% and Br p 21%) | 0.0000, 0.0000, 0.0000 | 0.0000 | 0.0000 | 0.0000 | forbidden |
| 4.305 | V3 (Br p 98%) | C3 (Pb p 61% and Br p 21%) | 0.0024, 0.0011, 0.0693 | 0.0028 | 0.0012 | 0.0783 | allowed |
| 4.315 | V5 (Br p 85% and Pb s 12%) | C1 (Pb p 61% and Br p 16%) | 0.1026, 0.5335, 0.0363 | 0.1162 | 0.6042 | 0.0411 | allowed |
| 4.319 | V1 (Br p 99%) | C4 (Er d 64%, Pb p 17% and Br p 11%) | 0.0000, 0.0000, 0.0000 | 0.0000 | 0.0000 | 0.0000 | forbidden |

At Γ:

| ΔE (eV) | From | To | r² along x, y, z (Å²) | f along x | f along y | f along z | Kind |
| --- | --- | --- | --- | --- | --- | --- | --- |
| 3.789 | V1 (Br p 99%) | C1 (Pb p 61% and Br p 19%) | 0.0000, 0.0000, 0.0000 | 0.0000 | 0.0000 | 0.0000 | forbidden |
| 3.979 | V1 (Br p 99%) | C2 (Pb p 60% and Br p 19%) | 0.0028, 0.0068, 0.0057 | 0.0029 | 0.0071 | 0.0059 | weak |
| 4.000 | V2 (Br p 97%) | C1 (Pb p 61% and Br p 19%) | 0.0000, 0.0000, 0.0000 | 0.0000 | 0.0000 | 0.0000 | forbidden |
| 4.038 | V1 (Br p 99%) | C3 (Pb p 50%, Er d 26% and Br p 15%) | 0.0000, 0.0000, 0.0000 | 0.0000 | 0.0000 | 0.0000 | forbidden |
| 4.073 | V3 (Br p 98%) | C1 (Pb p 61% and Br p 19%) | 0.0010, 0.0124, 0.0031 | 0.0011 | 0.0133 | 0.0034 | weak |
| 4.190 | V2 (Br p 97%) | C2 (Pb p 60% and Br p 19%) | 0.0364, 0.0104, 0.0714 | 0.0401 | 0.0114 | 0.0785 | allowed |
| 4.249 | V2 (Br p 97%) | C3 (Pb p 50%, Er d 26% and Br p 15%) | 0.0000, 0.0000, 0.0000 | 0.0000 | 0.0000 | 0.0000 | forbidden |
| 4.263 | V3 (Br p 98%) | C2 (Pb p 60% and Br p 19%) | 0.0000, 0.0000, 0.0000 | 0.0000 | 0.0000 | 0.0000 | forbidden |
| 4.295 | V1 (Br p 99%) | C4 (Er d 37%, Pb p 36% and Br p 15%) | 0.0000, 0.0000, 0.0000 | 0.0000 | 0.0000 | 0.0000 | forbidden |
| 4.322 | V3 (Br p 98%) | C3 (Pb p 50%, Er d 26% and Br p 15%) | 0.0036, 0.0050, 0.0189 | 0.0041 | 0.0057 | 0.0215 | weak |
| 4.358 | V1 (Br p 99%) | C5 (Er d 66%, Pb p 13% and Br p 12%) | 0.0001, 0.0157, 0.0155 | 0.0001 | 0.0180 | 0.0177 | weak |
| 4.372 | V4 (Br p 97%) | C1 (Pb p 61% and Br p 19%) | 0.0000, 0.0000, 0.0000 | 0.0000 | 0.0000 | 0.0000 | forbidden |

The lowest transition, at (0, -0.5, 0), goes from Br p 99% to Pb p 61% and Br p 16%. It is weak, with f = 0.044 along y. The lowest allowed one at the points listed lies 0.235 eV higher, at (0, -0.5, 0).

#### The spectrum

These are rows of VASP's imaginary part, every 0.1 eV and then every 0.5, on the 4×3×3 mesh, from just under the gap, before any shift.

```
  frequency dependent IMAGINARY DIELECTRIC FUNCTION (independent particle, no local field effects) density-density
     E(ev)      X         Y         Z        XY        YZ        ZX
    3.400000    0.000000    0.000000    0.000000    0.000000    0.000000    0.000000
    3.500000    0.000000    0.000000    0.000000    0.000000    0.000000    0.000000
    3.600000    0.000000    0.000000    0.000000    0.000000    0.000000    0.000000
    3.700000    0.000000    0.000000    0.000000    0.000000    0.000000    0.000000
    3.800000    0.003229    0.014617    0.004746   -0.005799    0.007542   -0.003439
    3.900000    0.007012    0.023424    0.012739   -0.009148    0.012336   -0.007479
    4.000000    0.030954    0.091628    0.039837   -0.020207    0.025197   -0.025680
    4.100000    0.062823    0.347065    0.095446   -0.031912    0.014529   -0.048910
    4.200000    0.149809    0.646680    0.253155   -0.055931   -0.003937   -0.127946
    4.300000    0.295683    0.728719    0.759544   -0.037078   -0.054427   -0.342980
    4.400000    0.503367    2.051830    0.895997   -0.309050    0.524119   -0.273648
    4.500000    1.062326    2.018755    1.219102   -0.249861    0.792421   -0.270185
    4.600000    1.705459    2.110200    3.188383    0.029435    0.457264   -0.443764
    4.700000    2.970943    2.926691    2.717851    0.467970    0.177096    0.155000
    4.800000    3.973099    3.126428    3.160533    0.728370    0.900268    0.080163
    4.900000    5.040659    3.712059    3.097485    1.406404   -0.688190   -0.229951
    5.000000    5.349869    4.621214    3.526530    1.392597   -1.119045   -0.445743
    5.100000    5.733418    5.287204    4.380744    1.164934   -1.379911   -0.033280
    5.200000    5.271504    6.792857    5.007808    0.698421   -1.407570    0.173386
    5.300000    5.003832    5.746184    5.144115    0.077154   -1.501128    0.566448
    5.400000    4.508926    5.834813    5.658267    0.071898   -1.359915    0.220142
    5.500000    4.826523    5.217164    5.140367   -0.743962   -0.155461    0.194759
    5.600000    5.107593    4.772568    4.742551   -0.712144   -0.202731    0.541107
    5.700000    5.210302    4.898271    4.774214   -0.722551   -0.080524    0.041305
    5.800000    5.507477    4.095243    4.547988   -0.357613    0.334236   -0.043273
    5.900000    4.026670    4.173052    4.149432   -0.506672    0.735565    0.151161
    6.000000    3.673936    3.991125    3.404802   -0.339411    0.543884    0.249750
    6.100000    3.130892    3.353830    2.916860   -0.064945    0.483579    0.387737
    6.200000    2.781322    2.854962    2.627721   -0.081768    0.350479    0.201900
    6.300000    2.637769    2.898847    2.651442   -0.193413    0.401357    0.031038
    6.400000    2.717555    3.090183    2.647805   -0.142312    0.174975   -0.206425
    6.500000    2.252850    2.648418    2.418333   -0.107199    0.501029   -0.126669
    6.600000    2.246572    2.445337    2.554240   -0.097182    0.310130    0.151537
    6.700000    2.050160    2.450020    3.119821   -0.050226    0.000550    0.185197
    6.800000    2.065705    2.502259    2.731780   -0.011282   -0.360689    0.111322
    6.900000    2.037083    2.528233    2.565152   -0.167515   -0.420202    0.113064
    7.000000    2.643462    3.366954    2.646122   -0.354014   -0.535112    0.269785
    7.100000    2.857389    3.286104    2.773409   -0.497927   -0.205528   -0.232139
    7.200000    3.065642    3.859917    2.880648   -0.325160   -0.451822    0.049828
    7.300000    3.035423    3.675965    2.544421   -0.259872    0.066847    0.084458
    7.400000    3.490349    3.876051    2.690339   -0.311884   -0.055160    0.120958
    7.500000    4.019136    3.941314    3.204944    0.158304    0.006434   -0.109534
    7.600000    4.203420    4.538163    3.744699    0.095623   -0.371768   -0.150229
    7.700000    4.695762    4.646809    3.907890    0.130640   -0.519894   -0.201709
    7.800000    4.512567    4.398857    4.269855    0.303077   -0.540961   -0.161101
    7.900000    3.761420    3.987134    3.974756    0.155585   -0.618238    0.252399
    8.000000    4.547553    4.135215    4.020556    0.347944   -0.206813    0.070836
    8.100000    4.838562    4.388450    3.991019   -0.174558   -0.096654    0.084501
    8.200000    4.436331    3.904388    3.800487    0.013657    0.281405   -0.054746
    8.300000    4.673963    4.061900    4.101574    0.076548   -0.037085   -0.089291
    8.400000    4.450892    4.557669    4.266925   -0.192677   -0.020069    0.212035
    8.500000    5.240055    4.297390    4.903293    0.289114   -0.442749    0.225843
    8.600000    4.957004    3.926224    4.832264   -0.052348   -0.286901    0.191704
    8.700000    4.548119    3.676671    4.126367    0.024647   -0.251451    0.092933
    8.800000    4.431485    3.936078    4.031092    0.340234   -0.120957   -0.320278
    8.900000    4.475266    3.819037    4.457329    0.249746    0.051259   -0.233982
    9.000000    4.567220    3.516271    4.381387    0.010340   -0.002764   -0.343992
    9.100000    4.468178    3.995598    4.447648   -0.174130    0.006742   -0.074921
    9.200000    4.339008    4.327539    4.361372   -0.221909    0.001788   -0.126605
    9.300000    4.179575    3.761232    3.875806    0.053126   -0.038339    0.138034
    9.400000    3.934818    4.174993    3.756306    0.012587    0.054842   -0.280195
    9.500000    4.153621    4.071350    3.515046    0.082233    0.219537   -0.247878
    9.600000    4.035842    4.010039    4.300058   -0.272335    0.139519   -0.384797
    9.700000    4.107857    3.591873    3.857013    0.005426    0.008596   -0.070417
    9.800000    3.816409    3.955601    3.783351   -0.098548   -0.157785   -0.012866
    9.900000    3.646322    3.703940    3.759867   -0.054008   -0.034393    0.135259
   10.000000    3.871500    3.978865    3.882952   -0.463472   -0.024885    0.014413
   10.100000    3.958206    3.831260    3.853453   -0.134127    0.340830   -0.110268
   10.200000    3.461833    3.633164    3.783783   -0.149041   -0.052364   -0.149065
   10.300000    3.618375    3.601457    3.963779   -0.009214    0.109487   -0.075512
   10.400000    3.639648    3.573302    3.957196    0.029757    0.015819   -0.121730
   10.500000    3.638088    3.469904    3.938144    0.019888    0.127351    0.037775
   10.600000    3.284826    3.322329    3.742813    0.035319   -0.040710    0.027918
   10.700000    3.407553    3.177050    3.438553   -0.006420   -0.022605   -0.012989
   10.800000    3.070795    3.181841    3.494312    0.163147    0.078634    0.002736
   10.900000    3.482765    3.144416    3.815628    0.080239    0.262799   -0.195803
   11.000000    3.066082    3.352081    3.588773    0.004796    0.098184   -0.117345
   11.100000    3.105282    3.254809    3.146450   -0.336217    0.391532   -0.175805
   11.200000    3.146254    3.549559    3.943642   -0.235666    0.438565   -0.281534
   11.300000    2.871016    3.739807    5.491452   -0.264397   -0.068564   -0.147216
   11.400000    2.779478    3.023446    3.553322    0.038628    0.240475   -0.090461
   11.500000    3.257430    3.037725    3.173896    0.187907    0.154807    0.101679
   11.600000    3.157024    2.730145    2.892359   -0.037147    0.019017    0.110359
   11.700000    3.408931    2.999781    2.872387   -0.124086    0.000904    0.227211
   11.800000    2.686499    3.151912    2.669727    0.130254   -0.314559    0.019190
   11.900000    2.911689    3.060071    2.718450    0.088852   -0.116644   -0.081955
   12.000000    2.915461    2.884018    2.831596   -0.148275    0.087776    0.173623
   12.100000    2.864664    2.772352    2.426075    0.125307   -0.043950    0.201989
   12.200000    2.432700    2.438377    2.385682   -0.054445    0.102465    0.190683
   12.300000    2.486472    2.642625    2.527831    0.022122   -0.029307    0.213979
   12.400000    2.253946    2.337997    2.103142    0.077590    0.067358    0.096998
   12.500000    2.274532    2.239003    2.154108    0.060235    0.158566    0.121944
   12.600000    2.164082    2.142677    2.028558    0.065372    0.147623    0.053460
   12.700000    2.121133    2.005445    1.944937    0.068527    0.074675    0.036755
   12.800000    1.973908    2.087531    1.886895    0.053769    0.006076    0.048634
   12.900000    1.995154    1.948488    1.891179    0.139090    0.120966    0.066873
   13.000000    1.956556    1.858043    1.786780    0.165712    0.104544    0.151495
   13.100000    1.920571    1.713973    1.854184    0.056523    0.127200   -0.008385
   13.200000    1.786152    1.699265    1.746272    0.138100    0.004124   -0.078371
   13.300000    1.628985    1.625118    1.746434    0.002336    0.111906    0.021418
   13.400000    1.668070    1.582619    1.544989   -0.026330    0.033246   -0.056967
   13.500000    1.619824    1.712639    1.581232    0.054927    0.079609   -0.042139
   13.600000    1.640065    1.584213    1.567710   -0.004082    0.064189   -0.064172
   14.000000    1.408785    1.320386    1.326320   -0.021486   -0.086990   -0.038833
   14.500000    1.098026    1.043127    1.228633   -0.012552    0.022030   -0.064760
   15.000000    1.010325    1.057205    1.191108    0.035370   -0.022194   -0.017929
   15.500000    0.922541    0.910491    0.935410    0.027806   -0.006725   -0.001842
   16.000000    0.852615    0.907430    0.863780    0.010097   -0.045229    0.009178
   16.500000    0.775653    0.759739    0.809918    0.007530    0.002042   -0.031780
   17.000000    0.719515    0.759212    0.722917   -0.039628    0.031804   -0.046650
   17.500000    0.672407    0.680832    0.664756    0.001866    0.018698    0.009309
   18.000000    0.630798    0.627427    0.625625   -0.010536    0.008620   -0.011015
   18.500000    0.617676    0.629448    0.643732    0.011311   -0.020271    0.021370
   19.000000    0.591833    0.541366    0.605306   -0.013412   -0.048819   -0.003303
   19.500000    0.469558    0.490500    0.473031   -0.003493   -0.006693    0.003636
   20.000000    0.447295    0.425333    0.415718   -0.003299   -0.011727    0.005955
   20.500000    0.657957    0.731795    0.827660    0.012166    0.039510    0.011293
   21.000000    0.614301    0.576005    0.592670   -0.002076   -0.017626   -0.006892
   21.500000    0.390174    0.397154    0.404437   -0.023919   -0.001207   -0.008877
   22.000000    0.270124    0.263018    0.279965   -0.001646   -0.005729    0.009971
   22.500000    0.242921    0.241824    0.243696   -0.000581   -0.000572    0.006725
   23.000000    0.215352    0.241242    0.229654   -0.007759    0.008169   -0.002595
   23.500000    0.222427    0.218771    0.223818    0.000297    0.000889   -0.003814
   24.000000    0.180399    0.185013    0.196482    0.000353    0.009886   -0.003744
```

Every transition under 30 eV was moved up by the 0.648 eV that brings the gap to HSE06's, with its dipole kept, and ε₁ was found again. That takes the mean static permittivity from 3.86 to 3.64, with principal values from 3.58 to 3.70.

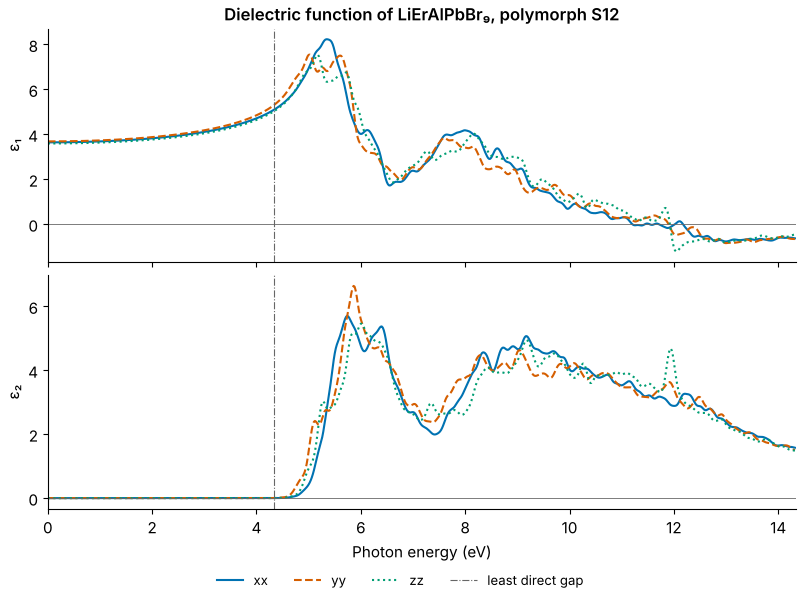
The real (top) and imaginary (bottom) diagonal parts of the dielectric tensor from independent transitions in r²SCAN+rVV10, moved up by 0.65 eV to HSE06's gap, smoothed by 0.05 eV.

The table gives the tensor that results, in the axes above, each value as a mean over 0.02 eV. The complex index is n + ik = √ε, the absorption coefficient is α = 4πk/λ, and the reflectance face on is |(√ε − 1)/(√ε + 1)|². In the table n, k and α are those of the mean of the tensor's diagonal, and R is the mean over its three principal polarisations.

| Energy (eV) | ε₁ xx | ε₁ yy | ε₁ zz | ε₁ xy | ε₁ xz | ε₁ yz | ε₂ xx | ε₂ yy | ε₂ zz | ε₂ xy | ε₂ xz | ε₂ yz | n | k | α (1/µm) | R (%) |
| --- | --- | --- | --- | --- | --- | --- | --- | --- | --- | --- | --- | --- | --- | --- | --- | --- |
| 0.0 | 3.64 | 3.69 | 3.59 | 0.01 | 0.00 | -0.04 | 0.00 | 0.00 | 0.00 | 0.00 | 0.00 | 0.00 | 1.908 | 0.000 | 0.00 | 9.7 |
| 0.5 | 3.65 | 3.70 | 3.60 | 0.01 | 0.00 | -0.04 | 0.00 | 0.00 | 0.00 | 0.00 | 0.00 | 0.00 | 1.910 | 0.000 | 0.00 | 9.8 |
| 1.0 | 3.68 | 3.73 | 3.63 | 0.01 | 0.00 | -0.04 | 0.00 | 0.00 | 0.00 | 0.00 | 0.00 | 0.00 | 1.919 | 0.000 | 0.00 | 9.9 |
| 1.5 | 3.74 | 3.79 | 3.69 | 0.01 | 0.00 | -0.04 | 0.00 | 0.00 | 0.00 | 0.00 | 0.00 | 0.00 | 1.933 | 0.000 | 0.00 | 10.1 |
| 2.0 | 3.82 | 3.88 | 3.77 | 0.01 | 0.00 | -0.04 | 0.00 | 0.00 | 0.00 | 0.00 | 0.00 | 0.00 | 1.955 | 0.000 | 0.00 | 10.4 |
| 2.5 | 3.94 | 4.00 | 3.88 | 0.02 | 0.00 | -0.04 | 0.00 | 0.00 | 0.00 | 0.00 | 0.00 | 0.00 | 1.985 | 0.000 | 0.00 | 10.9 |
| 3.0 | 4.11 | 4.18 | 4.05 | 0.02 | 0.00 | -0.05 | 0.00 | 0.00 | 0.00 | 0.00 | 0.00 | 0.00 | 2.028 | 0.000 | 0.00 | 11.5 |
| 3.4 | 4.29 | 4.38 | 4.23 | 0.03 | -0.01 | -0.05 | 0.00 | 0.00 | 0.00 | 0.00 | 0.00 | 0.00 | 2.073 | 0.000 | 0.00 | 12.2 |
| 3.5 | 4.35 | 4.44 | 4.28 | 0.03 | -0.01 | -0.05 | 0.00 | 0.00 | 0.00 | 0.00 | 0.00 | 0.00 | 2.087 | 0.000 | 0.00 | 12.4 |
| 3.6 | 4.41 | 4.51 | 4.34 | 0.03 | -0.01 | -0.05 | 0.00 | 0.00 | 0.00 | 0.00 | 0.00 | 0.00 | 2.102 | 0.000 | 0.00 | 12.6 |
| 3.7 | 4.47 | 4.58 | 4.40 | 0.03 | -0.01 | -0.05 | 0.00 | 0.00 | 0.00 | 0.00 | 0.00 | 0.00 | 2.118 | 0.000 | 0.00 | 12.9 |
| 3.8 | 4.54 | 4.66 | 4.47 | 0.03 | -0.01 | -0.05 | 0.00 | 0.00 | 0.00 | 0.00 | 0.00 | 0.00 | 2.135 | 0.000 | 0.00 | 13.1 |
| 3.9 | 4.62 | 4.75 | 4.55 | 0.03 | -0.01 | -0.05 | 0.00 | 0.00 | 0.00 | 0.00 | 0.00 | 0.00 | 2.154 | 0.000 | 0.00 | 13.4 |
| 4.0 | 4.71 | 4.85 | 4.64 | 0.04 | -0.02 | -0.05 | 0.00 | 0.00 | 0.00 | 0.00 | 0.00 | 0.00 | 2.175 | 0.000 | 0.00 | 13.7 |
| 4.1 | 4.81 | 4.96 | 4.74 | 0.04 | -0.02 | -0.05 | 0.00 | 0.00 | 0.00 | 0.00 | 0.00 | 0.00 | 2.199 | 0.000 | 0.00 | 14.0 |
| 4.2 | 4.92 | 5.09 | 4.85 | 0.04 | -0.03 | -0.05 | 0.00 | 0.00 | 0.00 | 0.00 | 0.00 | 0.00 | 2.225 | 0.000 | 0.00 | 14.4 |
| 4.3 | 5.04 | 5.24 | 4.98 | 0.04 | -0.03 | -0.05 | 0.00 | 0.00 | 0.00 | 0.00 | 0.00 | 0.00 | 2.255 | 0.000 | 0.00 | 14.9 |
| 4.4 | 5.19 | 5.42 | 5.13 | 0.04 | -0.05 | -0.04 | 0.00 | 0.01 | 0.00 | 0.00 | 0.00 | 0.00 | 2.290 | 0.001 | 0.04 | 15.4 |
| 4.5 | 5.36 | 5.64 | 5.30 | 0.05 | -0.06 | -0.04 | 0.01 | 0.02 | 0.01 | -0.01 | -0.01 | 0.01 | 2.331 | 0.003 | 0.12 | 16.0 |
| 4.6 | 5.57 | 5.94 | 5.53 | 0.05 | -0.09 | -0.04 | 0.01 | 0.04 | 0.02 | -0.01 | -0.01 | 0.02 | 2.383 | 0.005 | 0.24 | 16.7 |
| 4.7 | 5.81 | 6.34 | 5.80 | 0.06 | -0.11 | -0.05 | 0.05 | 0.18 | 0.07 | -0.03 | -0.04 | 0.03 | 2.446 | 0.020 | 0.95 | 17.6 |
| 4.8 | 6.12 | 6.66 | 6.18 | 0.07 | -0.17 | -0.03 | 0.07 | 0.48 | 0.12 | -0.05 | -0.05 | 0.02 | 2.514 | 0.044 | 2.15 | 18.6 |
| 4.9 | 6.49 | 6.89 | 6.66 | 0.10 | -0.22 | 0.04 | 0.24 | 0.67 | 0.45 | -0.04 | -0.24 | -0.05 | 2.586 | 0.088 | 4.35 | 19.6 |
| 5.0 | 6.91 | 7.69 | 6.78 | 0.01 | 0.00 | 0.39 | 0.40 | 1.42 | 1.02 | -0.16 | -0.40 | 0.10 | 2.675 | 0.177 | 8.96 | 21.0 |
| 5.1 | 7.51 | 7.01 | 7.16 | 0.33 | 0.05 | 0.11 | 0.81 | 2.77 | 1.25 | -0.36 | -0.31 | 0.92 | 2.705 | 0.298 | 15.38 | 22.0 |
| 5.2 | 7.67 | 6.67 | 7.56 | 0.80 | 0.33 | -0.74 | 1.72 | 2.21 | 2.81 | -0.33 | -0.79 | 0.87 | 2.733 | 0.411 | 21.67 | 22.9 |
| 5.3 | 8.37 | 6.87 | 5.78 | 0.87 | 0.63 | -0.74 | 2.17 | 3.11 | 2.99 | 0.20 | 0.01 | 0.05 | 2.696 | 0.512 | 27.51 | 22.6 |
| 5.4 | 8.14 | 6.79 | 6.38 | 0.81 | 0.22 | -0.57 | 3.20 | 2.38 | 2.66 | 0.48 | 0.20 | 0.50 | 2.713 | 0.506 | 27.71 | 22.6 |
| 5.5 | 7.80 | 7.28 | 6.25 | 0.72 | 0.01 | -1.83 | 4.81 | 3.17 | 2.72 | 1.33 | -0.15 | 0.10 | 2.745 | 0.650 | 36.22 | 23.8 |
| 5.6 | 6.99 | 7.60 | 6.58 | 0.11 | 0.17 | -1.32 | 5.05 | 4.03 | 3.40 | 1.12 | -0.31 | -1.07 | 2.761 | 0.753 | 42.76 | 24.7 |
| 5.7 | 6.20 | 6.88 | 6.80 | -0.49 | 0.60 | -0.90 | 5.81 | 5.87 | 3.72 | 1.69 | -0.15 | -1.40 | 2.739 | 0.937 | 54.14 | 26.3 |
| 5.8 | 4.80 | 6.23 | 6.22 | -1.05 | 0.52 | -0.28 | 5.37 | 6.13 | 5.42 | 0.91 | 0.57 | -1.58 | 2.627 | 1.074 | 63.11 | 26.7 |
| 5.9 | 4.21 | 3.86 | 5.21 | -1.40 | 0.63 | 0.20 | 5.15 | 6.73 | 4.86 | 0.54 | 0.12 | -1.61 | 2.403 | 1.160 | 69.39 | 26.2 |
| 6.0 | 3.85 | 3.65 | 4.64 | -1.09 | -0.12 | 0.68 | 4.81 | 5.44 | 5.69 | 0.24 | 0.80 | -1.22 | 2.316 | 1.147 | 69.77 | 25.3 |
| 6.1 | 4.20 | 3.08 | 3.78 | -1.33 | 0.10 | 1.39 | 4.55 | 4.96 | 5.03 | -0.39 | 0.12 | -0.79 | 2.211 | 1.096 | 67.75 | 24.2 |
| 6.2 | 4.06 | 3.11 | 3.45 | -0.57 | 0.20 | 0.85 | 5.07 | 4.56 | 5.21 | -0.80 | 0.52 | -0.41 | 2.194 | 1.128 | 70.87 | 23.6 |
| 6.3 | 3.54 | 3.15 | 3.27 | -0.51 | -0.38 | 0.84 | 5.17 | 4.62 | 4.98 | -0.45 | 0.51 | -0.29 | 2.151 | 1.144 | 73.02 | 23.7 |
| 6.4 | 2.92 | 2.45 | 2.70 | -0.04 | -0.22 | 1.10 | 5.59 | 4.68 | 4.91 | -0.75 | -0.06 | 0.02 | 2.051 | 1.233 | 79.96 | 24.5 |
| 6.5 | 1.79 | 2.84 | 2.34 | -0.13 | 0.18 | 0.93 | 4.95 | 4.47 | 4.56 | -0.68 | -0.11 | 0.89 | 1.940 | 1.201 | 79.12 | 23.1 |
| 6.6 | 1.83 | 2.38 | 1.67 | 0.09 | 0.15 | 0.19 | 3.78 | 3.97 | 3.82 | -0.30 | 0.18 | 0.52 | 1.772 | 1.088 | 72.76 | 20.0 |
| 6.7 | 1.92 | 1.97 | 2.02 | 0.27 | 0.16 | 0.15 | 3.58 | 3.81 | 3.22 | -0.37 | 0.20 | 0.49 | 1.735 | 1.020 | 69.28 | 18.5 |
| 6.8 | 1.88 | 1.85 | 2.11 | 0.03 | -0.19 | -0.03 | 3.08 | 3.22 | 2.79 | 0.18 | 0.37 | 0.45 | 1.666 | 0.909 | 62.66 | 16.0 |
| 6.9 | 2.20 | 2.39 | 2.48 | -0.05 | -0.33 | -0.03 | 2.65 | 2.88 | 2.77 | -0.22 | 0.20 | 0.41 | 1.731 | 0.799 | 55.86 | 14.6 |
| 7.0 | 2.49 | 2.70 | 2.70 | 0.02 | -0.28 | -0.15 | 2.80 | 2.96 | 2.63 | -0.11 | -0.21 | 0.31 | 1.798 | 0.777 | 55.16 | 14.7 |
| 7.1 | 2.29 | 2.41 | 2.66 | -0.02 | 0.05 | -0.05 | 2.46 | 2.83 | 2.35 | -0.22 | -0.18 | 0.41 | 1.730 | 0.736 | 52.95 | 13.5 |
| 7.2 | 2.67 | 2.63 | 3.07 | -0.01 | 0.17 | -0.39 | 2.24 | 2.38 | 2.48 | -0.10 | 0.14 | 0.36 | 1.796 | 0.659 | 48.10 | 13.1 |
| 7.3 | 2.82 | 3.03 | 3.37 | 0.03 | 0.01 | -0.58 | 2.15 | 2.43 | 3.00 | -0.10 | 0.08 | 0.31 | 1.878 | 0.673 | 49.77 | 14.1 |
| 7.4 | 3.15 | 3.28 | 2.67 | -0.09 | -0.05 | -0.61 | 1.91 | 2.25 | 2.81 | 0.05 | 0.18 | -0.28 | 1.852 | 0.628 | 47.08 | 13.3 |
| 7.5 | 3.52 | 3.57 | 2.98 | -0.21 | -0.10 | -0.40 | 2.07 | 2.62 | 2.60 | -0.16 | 0.16 | -0.43 | 1.937 | 0.628 | 47.71 | 14.1 |
| 7.6 | 4.00 | 3.97 | 3.12 | -0.19 | -0.09 | -0.21 | 2.40 | 2.99 | 2.68 | -0.09 | 0.25 | -0.51 | 2.034 | 0.662 | 50.96 | 15.6 |
| 7.7 | 3.95 | 3.66 | 3.22 | -0.13 | -0.36 | 0.11 | 2.76 | 3.17 | 2.53 | -0.40 | -0.05 | -0.32 | 2.023 | 0.697 | 54.36 | 15.9 |
| 7.8 | 4.09 | 3.81 | 3.22 | 0.14 | -0.04 | 0.02 | 2.75 | 3.50 | 2.70 | -0.35 | -0.09 | -0.37 | 2.058 | 0.725 | 57.32 | 16.7 |
| 7.9 | 4.04 | 3.46 | 3.31 | 0.14 | -0.02 | 0.19 | 3.13 | 3.76 | 2.55 | -0.34 | 0.08 | -0.09 | 2.048 | 0.768 | 61.50 | 17.1 |
| 8.0 | 4.21 | 3.54 | 3.72 | 0.34 | -0.06 | -0.03 | 3.50 | 3.75 | 2.74 | -0.47 | 0.05 | 0.03 | 2.109 | 0.789 | 64.01 | 18.1 |
| 8.1 | 4.19 | 3.36 | 3.98 | 0.55 | -0.32 | -0.12 | 3.73 | 3.67 | 2.84 | 0.02 | 0.13 | 0.15 | 2.118 | 0.805 | 66.09 | 18.5 |
| 8.2 | 3.80 | 3.42 | 4.12 | 0.21 | -0.11 | -0.41 | 3.90 | 4.50 | 3.59 | 0.21 | -0.10 | -0.30 | 2.154 | 0.928 | 77.11 | 20.3 |
| 8.3 | 3.79 | 2.94 | 3.65 | 0.19 | -0.08 | -0.15 | 4.70 | 4.56 | 3.85 | 0.06 | -0.21 | -0.45 | 2.125 | 1.028 | 86.50 | 21.5 |
| 8.4 | 3.25 | 2.41 | 3.44 | 0.26 | 0.09 | 0.07 | 4.50 | 4.00 | 4.11 | 0.24 | -0.19 | -0.42 | 2.027 | 1.037 | 88.27 | 20.9 |
| 8.5 | 2.83 | 2.45 | 3.08 | 0.06 | 0.23 | 0.08 | 3.74 | 3.84 | 3.90 | 0.13 | 0.05 | -0.36 | 1.939 | 0.986 | 84.96 | 19.3 |
| 8.6 | 3.48 | 2.63 | 3.06 | 0.05 | -0.07 | 0.42 | 4.17 | 4.00 | 3.80 | 0.37 | 0.02 | -0.46 | 2.010 | 0.992 | 86.50 | 20.1 |
| 8.7 | 3.12 | 2.49 | 2.86 | -0.28 | 0.01 | 0.41 | 4.80 | 4.16 | 3.87 | -0.02 | 0.29 | -0.06 | 1.993 | 1.073 | 94.59 | 21.2 |
| 8.8 | 2.69 | 2.06 | 2.84 | 0.03 | -0.23 | 0.43 | 4.60 | 4.29 | 3.84 | 0.03 | 0.05 | 0.10 | 1.933 | 1.098 | 97.91 | 21.3 |
| 8.9 | 2.60 | 2.30 | 2.88 | -0.13 | -0.15 | -0.07 | 4.87 | 3.95 | 4.01 | 0.13 | 0.02 | 0.23 | 1.949 | 1.097 | 98.99 | 21.2 |
| 9.0 | 2.35 | 2.30 | 2.94 | -0.19 | 0.07 | -0.11 | 4.73 | 4.94 | 4.44 | -0.02 | 0.02 | 0.06 | 1.984 | 1.186 | 108.17 | 23.1 |
| 9.1 | 2.65 | 1.67 | 3.04 | 0.23 | -0.05 | -0.20 | 4.90 | 4.60 | 4.77 | -0.20 | 0.29 | -0.23 | 1.976 | 1.204 | 111.04 | 23.5 |
| 9.2 | 1.82 | 1.37 | 2.04 | -0.08 | -0.22 | 0.18 | 5.12 | 4.21 | 5.10 | 0.06 | 0.12 | -0.38 | 1.852 | 1.299 | 121.09 | 24.5 |
| 9.3 | 1.58 | 1.42 | 1.59 | 0.07 | -0.30 | 0.18 | 4.61 | 3.81 | 4.46 | -0.08 | 0.05 | -0.20 | 1.745 | 1.231 | 115.99 | 22.9 |
| 9.4 | 1.52 | 1.62 | 1.81 | 0.24 | -0.49 | 0.33 | 4.78 | 3.84 | 3.99 | 0.22 | 0.02 | -0.23 | 1.755 | 1.198 | 114.09 | 22.3 |
| 9.5 | 1.50 | 1.63 | 2.10 | -0.16 | -0.15 | 0.31 | 4.58 | 3.98 | 4.41 | 0.31 | -0.32 | -0.05 | 1.790 | 1.208 | 116.36 | 22.6 |
| 9.6 | 1.43 | 1.48 | 1.79 | -0.32 | -0.11 | 0.19 | 4.49 | 3.79 | 4.34 | 0.14 | -0.30 | -0.01 | 1.740 | 1.208 | 117.56 | 22.4 |
| 9.7 | 1.21 | 1.85 | 1.58 | -0.31 | 0.12 | 0.28 | 4.69 | 3.90 | 4.61 | -0.15 | -0.13 | -0.15 | 1.763 | 1.248 | 122.72 | 23.4 |
| 9.8 | 0.97 | 1.59 | 1.12 | -0.12 | 0.01 | 0.23 | 4.39 | 4.22 | 4.35 | -0.26 | 0.07 | 0.16 | 1.691 | 1.278 | 126.96 | 23.9 |
| 9.9 | 0.99 | 1.25 | 1.23 | 0.14 | 0.02 | 0.17 | 4.58 | 4.15 | 4.29 | -0.06 | 0.06 | 0.01 | 1.680 | 1.291 | 129.57 | 24.1 |
| 10.0 | 0.74 | 1.37 | 1.00 | 0.02 | -0.30 | 0.26 | 3.88 | 4.14 | 3.84 | 0.02 | -0.22 | 0.11 | 1.600 | 1.235 | 125.22 | 23.0 |
| 10.1 | 1.02 | 1.06 | 1.16 | -0.06 | -0.06 | 0.23 | 3.98 | 4.36 | 3.78 | 0.13 | -0.24 | 0.24 | 1.621 | 1.246 | 127.52 | 23.0 |
| 10.2 | 0.72 | 0.76 | 1.48 | -0.20 | -0.01 | 0.01 | 4.19 | 4.00 | 4.09 | -0.02 | -0.22 | 0.05 | 1.612 | 1.270 | 131.25 | 23.7 |
| 10.3 | 0.75 | 0.70 | 0.65 | 0.05 | 0.30 | -0.02 | 4.03 | 3.65 | 4.30 | -0.13 | -0.17 | 0.13 | 1.542 | 1.295 | 135.21 | 24.2 |
| 10.4 | 0.43 | 0.97 | 1.01 | -0.16 | 0.15 | -0.01 | 3.96 | 3.79 | 3.24 | 0.05 | 0.03 | -0.10 | 1.509 | 1.214 | 127.99 | 22.3 |
| 10.5 | 0.43 | 0.72 | 1.06 | -0.07 | 0.14 | 0.23 | 3.86 | 3.83 | 3.95 | -0.11 | 0.00 | -0.07 | 1.531 | 1.267 | 134.88 | 23.7 |
| 10.6 | 0.57 | 0.79 | 1.05 | -0.26 | -0.08 | 0.16 | 3.79 | 3.95 | 3.91 | -0.23 | 0.19 | 0.03 | 1.544 | 1.257 | 135.10 | 23.4 |
| 10.7 | 0.58 | 0.67 | 1.00 | 0.12 | -0.07 | 0.24 | 3.81 | 3.87 | 3.70 | -0.26 | -0.09 | 0.11 | 1.519 | 1.248 | 135.38 | 23.2 |
| 10.8 | 0.12 | 0.27 | 0.77 | 0.11 | -0.08 | -0.04 | 3.74 | 3.78 | 3.85 | -0.26 | 0.08 | -0.06 | 1.448 | 1.308 | 143.21 | 24.9 |
| 10.9 | 0.34 | 0.23 | 0.75 | 0.19 | -0.03 | 0.22 | 3.66 | 3.58 | 4.09 | -0.11 | -0.15 | 0.04 | 1.456 | 1.297 | 143.30 | 24.6 |
| 11.0 | 0.34 | 0.35 | 0.68 | 0.14 | 0.01 | 0.10 | 3.45 | 3.45 | 3.80 | -0.04 | -0.17 | 0.13 | 1.424 | 1.252 | 139.57 | 23.5 |
| 11.1 | 0.31 | 0.33 | 0.53 | 0.04 | 0.09 | 0.14 | 3.65 | 3.47 | 3.98 | 0.03 | -0.04 | 0.09 | 1.434 | 1.291 | 145.22 | 24.5 |
| 11.2 | -0.08 | 0.23 | 0.31 | 0.01 | 0.01 | 0.07 | 3.63 | 3.47 | 3.69 | 0.10 | -0.01 | 0.05 | 1.370 | 1.313 | 149.02 | 25.4 |
| 11.3 | 0.01 | 0.12 | -0.04 | -0.02 | 0.00 | 0.13 | 3.35 | 3.11 | 3.77 | 0.04 | 0.02 | -0.03 | 1.312 | 1.300 | 148.95 | 25.4 |
| 11.4 | -0.18 | 0.23 | 0.27 | 0.13 | -0.03 | 0.26 | 3.16 | 3.14 | 3.41 | -0.03 | -0.02 | 0.08 | 1.292 | 1.252 | 144.61 | 24.4 |
| 11.5 | 0.05 | 0.26 | 0.36 | -0.03 | -0.14 | 0.28 | 3.24 | 3.17 | 3.55 | -0.01 | 0.08 | 0.15 | 1.332 | 1.246 | 145.23 | 23.9 |
| 11.6 | -0.13 | 0.43 | 0.09 | -0.06 | -0.03 | 0.08 | 3.07 | 3.20 | 3.38 | 0.05 | -0.14 | 0.21 | 1.294 | 1.243 | 146.17 | 24.1 |
| 11.7 | 0.07 | 0.36 | 0.13 | -0.21 | -0.02 | 0.26 | 3.26 | 3.44 | 3.35 | -0.23 | -0.07 | 0.28 | 1.331 | 1.259 | 149.29 | 24.4 |
| 11.8 | -0.04 | 0.33 | 0.74 | 0.05 | -0.06 | 0.05 | 3.13 | 3.35 | 3.16 | -0.35 | -0.09 | 0.41 | 1.337 | 1.202 | 143.71 | 22.6 |
| 11.9 | -0.22 | 0.08 | 0.70 | 0.17 | 0.19 | -0.33 | 2.96 | 3.75 | 4.74 | -0.25 | -0.24 | 0.23 | 1.416 | 1.348 | 162.61 | 26.2 |
| 12.0 | -0.02 | -0.50 | -1.31 | 0.34 | 0.18 | 0.03 | 2.97 | 3.43 | 4.22 | -0.06 | -0.16 | 0.16 | 1.221 | 1.450 | 176.37 | 30.2 |
| 12.1 | 0.25 | -0.45 | -1.08 | 0.26 | 0.28 | -0.11 | 2.98 | 3.16 | 3.17 | 0.14 | -0.03 | 0.18 | 1.163 | 1.334 | 163.60 | 28.3 |
| 12.2 | -0.22 | -0.46 | -0.94 | 0.01 | 0.21 | -0.28 | 3.33 | 2.89 | 2.93 | 0.18 | -0.03 | 0.04 | 1.131 | 1.348 | 166.70 | 29.1 |
| 12.3 | -0.36 | -0.12 | -0.79 | 0.00 | 0.16 | -0.15 | 3.22 | 2.77 | 2.88 | -0.06 | 0.18 | -0.03 | 1.133 | 1.307 | 162.92 | 27.8 |
| 12.4 | -0.60 | -0.18 | -0.80 | 0.22 | -0.02 | -0.19 | 2.91 | 2.94 | 2.76 | 0.02 | 0.18 | -0.17 | 1.094 | 1.312 | 164.85 | 28.7 |
| 12.5 | -0.43 | -0.51 | -0.64 | 0.05 | 0.02 | 0.15 | 2.89 | 3.22 | 2.66 | 0.26 | -0.11 | -0.21 | 1.105 | 1.322 | 167.53 | 28.5 |
| 12.6 | -0.55 | -0.71 | -0.61 | -0.07 | 0.23 | 0.21 | 2.56 | 2.80 | 2.64 | 0.05 | 0.07 | 0.00 | 1.028 | 1.296 | 165.56 | 29.1 |
| 12.7 | -0.63 | -0.71 | -0.85 | 0.18 | 0.08 | 0.04 | 2.76 | 2.78 | 2.49 | -0.05 | 0.27 | 0.06 | 1.010 | 1.324 | 170.43 | 30.5 |
| 12.8 | -0.89 | -0.77 | -0.69 | 0.02 | 0.05 | 0.13 | 2.54 | 2.62 | 2.40 | 0.08 | 0.09 | 0.06 | 0.964 | 1.307 | 169.58 | 30.8 |
| 12.9 | -0.67 | -0.53 | -0.65 | 0.13 | 0.00 | 0.03 | 2.53 | 2.72 | 2.53 | 0.01 | 0.16 | 0.12 | 1.012 | 1.282 | 167.58 | 28.9 |
| 13.0 | -0.76 | -0.85 | -0.83 | 0.12 | -0.06 | 0.12 | 2.33 | 2.34 | 2.25 | 0.15 | 0.19 | 0.06 | 0.903 | 1.276 | 168.11 | 31.4 |
| 13.1 | -0.73 | -0.88 | -0.73 | 0.00 | -0.05 | 0.09 | 2.20 | 2.39 | 2.20 | 0.14 | 0.08 | 0.24 | 0.898 | 1.260 | 167.24 | 30.9 |
| 13.2 | -0.69 | -0.79 | -0.70 | 0.06 | -0.07 | 0.00 | 2.22 | 2.15 | 2.07 | 0.02 | 0.05 | 0.19 | 0.878 | 1.223 | 163.63 | 30.1 |
| 13.3 | -0.71 | -0.81 | -0.75 | 0.04 | -0.06 | -0.06 | 2.08 | 2.03 | 2.10 | 0.12 | 0.09 | 0.05 | 0.850 | 1.217 | 164.04 | 30.7 |
| 13.4 | -0.70 | -0.62 | -0.69 | 0.02 | -0.06 | -0.04 | 2.01 | 2.06 | 1.86 | 0.02 | -0.02 | 0.11 | 0.841 | 1.174 | 159.49 | 29.5 |
| 13.5 | -0.70 | -0.79 | -0.62 | 0.04 | -0.04 | 0.04 | 2.08 | 2.02 | 1.87 | 0.11 | 0.04 | 0.04 | 0.838 | 1.187 | 162.44 | 30.0 |
| 13.6 | -0.69 | -0.75 | -0.57 | 0.02 | -0.03 | 0.00 | 1.86 | 1.75 | 1.71 | 0.13 | 0.14 | 0.08 | 0.784 | 1.133 | 156.16 | 29.9 |
| 13.7 | -0.65 | -0.71 | -0.48 | -0.07 | -0.17 | 0.00 | 1.93 | 1.81 | 1.81 | 0.11 | 0.08 | 0.11 | 0.817 | 1.132 | 157.22 | 28.7 |
| 13.8 | -0.70 | -0.62 | -0.58 | -0.04 | -0.15 | -0.08 | 1.85 | 1.76 | 1.91 | 0.15 | -0.07 | 0.11 | 0.809 | 1.136 | 158.91 | 29.2 |
| 13.9 | -0.76 | -0.66 | -0.60 | -0.13 | -0.03 | 0.00 | 1.68 | 1.65 | 1.69 | 0.04 | 0.02 | 0.04 | 0.752 | 1.114 | 156.88 | 30.2 |
| 14.0 | -0.60 | -0.59 | -0.64 | -0.08 | -0.10 | -0.05 | 1.64 | 1.65 | 1.58 | -0.03 | -0.06 | 0.07 | 0.749 | 1.084 | 153.80 | 29.3 |
| 14.1 | -0.64 | -0.55 | -0.54 | -0.02 | -0.07 | -0.06 | 1.69 | 1.64 | 1.70 | 0.03 | -0.03 | 0.11 | 0.773 | 1.082 | 154.67 | 28.3 |
| 14.2 | -0.58 | -0.67 | -0.54 | -0.09 | -0.07 | -0.08 | 1.59 | 1.64 | 1.50 | 0.05 | -0.02 | 0.09 | 0.736 | 1.068 | 153.78 | 29.1 |
| 14.3 | -0.64 | -0.66 | -0.45 | -0.06 | -0.06 | -0.08 | 1.60 | 1.52 | 1.49 | -0.06 | -0.07 | 0.01 | 0.728 | 1.056 | 153.06 | 29.1 |
| 14.5 | -0.59 | -0.59 | -0.52 | -0.01 | -0.01 | -0.13 | 1.44 | 1.42 | 1.40 | 0.01 | -0.09 | -0.02 | 0.694 | 1.022 | 150.18 | 29.1 |
| 15.0 | -0.44 | -0.44 | -0.38 | -0.04 | -0.01 | -0.02 | 1.10 | 1.26 | 1.26 | 0.05 | -0.02 | 0.00 | 0.655 | 0.921 | 139.98 | 27.0 |
| 15.5 | -0.31 | -0.29 | -0.33 | 0.04 | 0.03 | -0.07 | 1.01 | 1.03 | 1.13 | 0.00 | 0.02 | -0.02 | 0.631 | 0.839 | 131.82 | 25.0 |
| 16.0 | -0.21 | -0.23 | -0.29 | -0.02 | 0.01 | -0.01 | 0.97 | 1.02 | 1.09 | 0.00 | 0.01 | 0.03 | 0.638 | 0.805 | 130.56 | 23.4 |
| 16.5 | -0.22 | -0.06 | -0.20 | 0.04 | 0.00 | -0.02 | 0.87 | 0.89 | 0.85 | -0.01 | 0.02 | 0.01 | 0.602 | 0.723 | 120.91 | 22.1 |
| 17.0 | -0.07 | -0.11 | -0.12 | -0.05 | -0.02 | 0.03 | 0.73 | 0.84 | 0.79 | 0.04 | -0.05 | -0.02 | 0.588 | 0.668 | 115.17 | 20.8 |
| 17.5 | 0.03 | 0.00 | 0.00 | -0.01 | 0.00 | 0.00 | 0.73 | 0.75 | 0.74 | 0.00 | 0.01 | 0.05 | 0.614 | 0.604 | 107.18 | 17.3 |
| 18.0 | 0.01 | -0.01 | 0.07 | 0.01 | 0.02 | -0.02 | 0.68 | 0.72 | 0.71 | -0.01 | -0.01 | 0.04 | 0.604 | 0.583 | 106.33 | 17.1 |
| 18.5 | 0.12 | 0.08 | 0.10 | -0.01 | 0.02 | -0.05 | 0.64 | 0.63 | 0.67 | -0.01 | -0.01 | -0.02 | 0.613 | 0.528 | 98.97 | 14.9 |
| 19.0 | 0.15 | 0.12 | 0.11 | 0.00 | 0.01 | -0.03 | 0.61 | 0.61 | 0.65 | 0.00 | -0.01 | -0.01 | 0.618 | 0.505 | 97.32 | 14.0 |
| 19.5 | 0.12 | 0.12 | 0.10 | -0.03 | 0.01 | -0.02 | 0.63 | 0.56 | 0.61 | 0.02 | 0.01 | -0.01 | 0.602 | 0.499 | 98.68 | 14.5 |
| 20.0 | 0.17 | 0.17 | 0.14 | -0.01 | 0.00 | -0.01 | 0.53 | 0.50 | 0.50 | -0.01 | -0.01 | -0.01 | 0.590 | 0.431 | 87.45 | 13.1 |
| 20.5 | 0.22 | 0.22 | 0.21 | 0.00 | 0.00 | 0.00 | 0.46 | 0.45 | 0.46 | -0.01 | -0.01 | -0.02 | 0.601 | 0.381 | 79.21 | 11.2 |
| 21.0 | 0.39 | 0.42 | 0.47 | -0.01 | 0.02 | 0.04 | 0.48 | 0.53 | 0.51 | 0.01 | 0.01 | 0.01 | 0.737 | 0.342 | 72.87 | 6.0 |
| 21.5 | 0.23 | 0.21 | 0.21 | 0.00 | 0.01 | -0.01 | 0.61 | 0.52 | 0.53 | -0.01 | -0.01 | 0.00 | 0.637 | 0.435 | 94.85 | 11.2 |
| 22.0 | 0.13 | 0.19 | 0.14 | 0.01 | 0.00 | -0.01 | 0.38 | 0.41 | 0.37 | -0.01 | -0.01 | -0.01 | 0.534 | 0.362 | 80.69 | 14.1 |
| 22.5 | 0.18 | 0.18 | 0.19 | 0.01 | 0.01 | 0.01 | 0.29 | 0.28 | 0.30 | 0.00 | 0.01 | 0.00 | 0.513 | 0.284 | 64.66 | 13.5 |
| 23.0 | 0.25 | 0.25 | 0.27 | 0.01 | 0.00 | 0.00 | 0.26 | 0.26 | 0.26 | 0.01 | 0.00 | 0.00 | 0.559 | 0.234 | 54.61 | 10.1 |
| 23.5 | 0.32 | 0.32 | 0.31 | 0.00 | 0.00 | 0.00 | 0.22 | 0.23 | 0.23 | 0.01 | 0.00 | 0.00 | 0.593 | 0.191 | 45.52 | 7.9 |
| 24.0 | 0.36 | 0.36 | 0.36 | 0.00 | 0.00 | 0.01 | 0.21 | 0.22 | 0.22 | 0.00 | 0.00 | 0.00 | 0.623 | 0.174 | 42.22 | 6.5 |
| 24.5 | 0.38 | 0.39 | 0.39 | 0.00 | -0.01 | 0.01 | 0.20 | 0.20 | 0.20 | 0.00 | 0.00 | 0.00 | 0.641 | 0.157 | 38.97 | 5.7 |
| 25.0 | 0.41 | 0.41 | 0.41 | 0.00 | 0.00 | 0.00 | 0.18 | 0.19 | 0.19 | 0.01 | 0.00 | 0.01 | 0.656 | 0.140 | 35.57 | 5.0 |

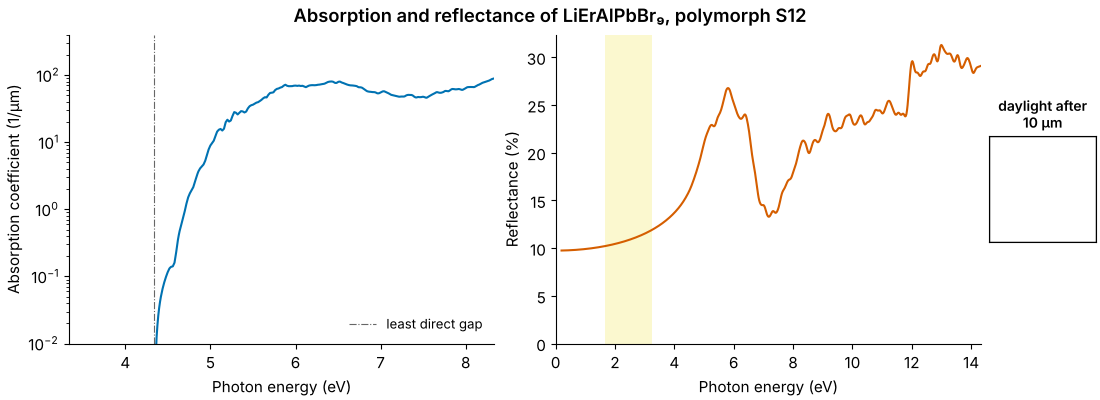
The absorption coefficient of the mean permittivity (left), and the reflectance face on as a mean over polarisations, smoothed by 0.05 eV (middle), moved up by 0.65 eV to HSE06's gap. Yellow marks the visible range. The square is the colour of daylight after 10 µm of the crystal, with no loss to reflection.

Daylight that has passed 10 µm of the crystal has the CIELAB coordinates L* 100, a* 0, b* 0, which is colourless. With no shift it has L* 100, a* 0, b* 0, which is colourless. Daylight and the eye are the CIE's standards, D65 and the observer of 1931. Excitons, which are left out, absorb below the gap, and so could colour it.

These are the most prominent peaks of the mean ε₂ between bands below 14 eV, after smoothing by 0.1 eV. The shares are those of the transitions within 0.25 eV of each, by the shells on which they start and end.

| Energy (eV) | ε₂ | Largest shares |
| --- | --- | --- |
| 5.88 | 5.51 | Br p → Pb p 36%, Br p → Er d 31% and Br p → Br p 16% |
| 9.14 | 4.65 | Br p → Er d 25%, Br p → Br p 22% and Br p → Br d 14% |

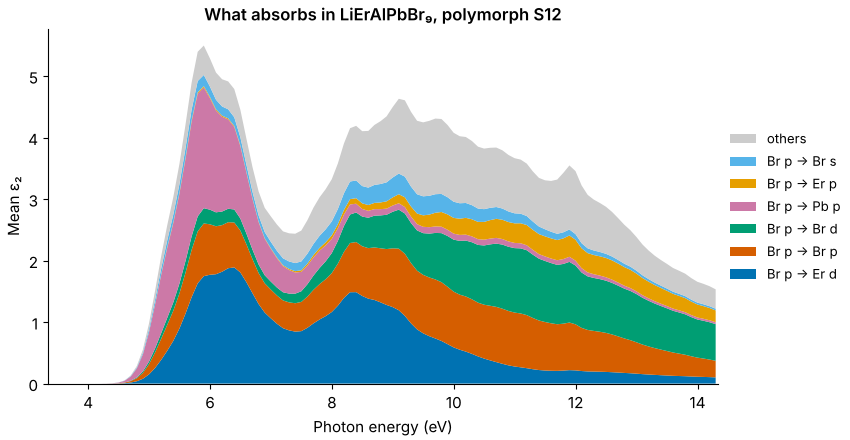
The mean ε₂, moved up by 0.65 eV to HSE06's gap, smoothed by 0.1 eV and split by the shells on which its transitions start and end. The shares are those at the coarser mesh's points, by the states' weights in the atoms' spheres.

#### Energy loss and films

A fast electron loses energy in proportion to −Im(1/ε), which peaks at a plasmon, where ε₁ passes through zero. A peak at which ε₁ stays far from zero comes from transitions between bands, and the main plasmon can lie above the range shown. Local fields, which are left out, move such peaks, and transitions above 30 eV count here only by their static part.

A free-standing film of thickness d passes the share |(1 − r²) e^(iδ) / (1 − r² e^(2iδ))|² of the light, with r = (√ε − 1)/(√ε + 1) and δ = 2π √ε d/λ. The table gives it in %, for the mean permittivity.

| Wavelength (nm) | 50 nm | 200 nm | 1000 nm |
| --- | --- | --- | --- |
| 193 | 1.4 | 0.0 | 0.0 |
| 248 | 50.4 | 10.2 | 0.0 |
| 355 | 62.6 | 66.1 | 75.8 |
| 405 | 62.7 | 100.0 | 98.9 |
| 486 | 66.3 | 68.7 | 85.7 |
| 589 | 71.7 | 71.9 | 71.0 |
| 656 | 75.0 | 86.1 | 98.4 |
| 1064 | 87.5 | 77.7 | 69.9 |
| 1550 | 93.5 | 67.4 | 67.5 |
| 2500 | 97.4 | 75.6 | 67.7 |

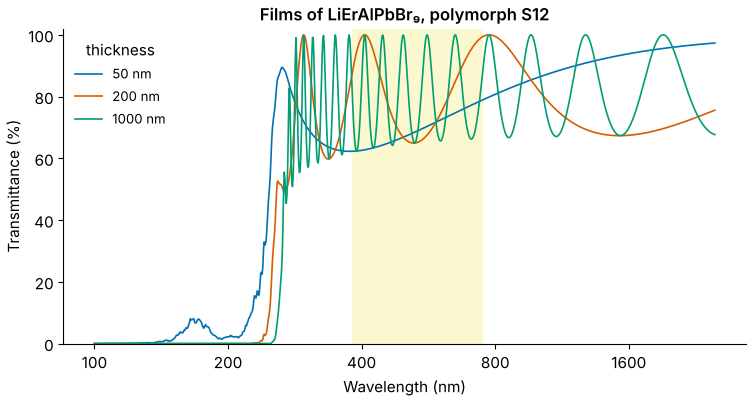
The transmittance of free-standing films of fine grains, with their interference fringes, moved up by 0.65 eV to HSE06's gap. Yellow marks the visible range.

#### Refractive index

Under the gap the principal indices are the roots of the tensor's eigenvalues, and the birefringence is the greatest less the least. The lattice's part, which lowers the index in the infrared, is left out.

| Wavelength (nm) | Least | Middle | Greatest | Mean | Birefringence |
| --- | --- | --- | --- | --- | --- |
| 355 | 2.064 | 2.082 | 2.111 | 2.086 | 0.047 |
| 405 | 2.014 | 2.032 | 2.056 | 2.034 | 0.042 |
| 486 | 1.970 | 1.988 | 2.009 | 1.989 | 0.038 |
| 589 | 1.943 | 1.960 | 1.979 | 1.960 | 0.036 |
| 656 | 1.932 | 1.949 | 1.967 | 1.949 | 0.035 |
| 1064 | 1.906 | 1.923 | 1.939 | 1.923 | 0.033 |
| 1550 | 1.899 | 1.915 | 1.931 | 1.915 | 0.032 |
| 2500 | 1.894 | 1.911 | 1.926 | 1.910 | 0.032 |
| 5000 | 1.892 | 1.909 | 1.924 | 1.908 | 0.032 |

The Abbe number is (n₅₈₉ − 1)/(n₄₈₆ − n₆₅₆) = 0.9605/0.03958 = 24. Infrared phonons and excitons, which are missing, would both lower it.

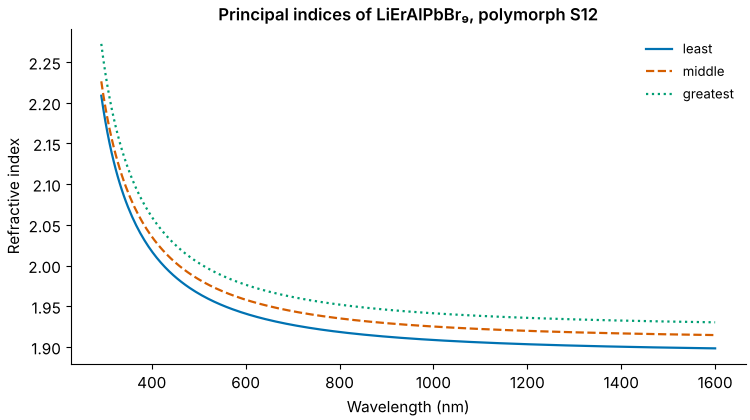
The three principal refractive indices where the crystal doesn't absorb by direct transitions, moved up by 0.65 eV to HSE06's gap. The lattice's part is left out.

Up to 3.25 eV the mean permittivity fits Sellmeier's form n² = 1.9150 + 1.7247 λ²/(λ² − 0.03667), with λ in µm, and misses by 2.2e-04 as a root mean square. From it come the group index, n − λ dn/dλ, and the dispersion of the group velocity, λ³/(2πc²) d²n/dλ². The lattice's part, which turns the dispersion negative in the infrared, is left out.

| Wavelength (nm) | Index | Group index | Dispersion (fs²/mm) |
| --- | --- | --- | --- |
| 405 | 2.034 | 2.348 | 902 |
| 486 | 1.989 | 2.178 | 591 |
| 589 | 1.961 | 2.077 | 414 |
| 656 | 1.949 | 2.040 | 348 |
| 1064 | 1.923 | 1.954 | 182 |
| 1550 | 1.915 | 1.929 | 119 |
| 2500 | 1.910 | 1.916 | 72 |

#### Excitons

The band structure's run gave the edges' curvatures along x, y and z, as inverse masses in units of the free electron's: 1.060, 0.073, 0.084 for holes and 1.333, 0.178, 1.197 for electrons. Their means are 0.406 and 0.903, so the reduced mass is μ = 1/(0.406 + 0.903) = 0.764. With the electronic permittivity ε = 3.64, the hydrogen model binds an exciton by 13.606 eV × μ/ε² = 785 meV, at a radius of 0.529 Å × ε/μ = 2.5 Å. That radius is under 8 Å, the least at which the model is trusted here, so the number only says that the exciton is tightly bound.

#### Error bars

Each value was found again from the coarser mesh's spectrum, and with the gap raised by its own error bar. Its error bar is the root of the sum of the two changes' squares. That covers the sampling of the Brillouin zone alone. The last column has each value with r²SCAN+rVV10's own gap, and so shows how much it hangs on the functional. Neither covers excitons, local fields or the lattice's motion.

|  | Finer mesh | Coarser mesh | Gap raised by its error bar | ± | With no shift |
| --- | --- | --- | --- | --- | --- |
| Mean electronic permittivity after the shift | 3.639 | 3.642 | 3.638 | 0.003 | 3.861 |
| Least principal permittivity | 3.579 | 3.581 | 3.578 | 0.003 | 3.793 |
| Greatest principal permittivity | 3.699 | 3.701 | 3.698 | 0.003 | 3.929 |
| Mean index at 589 nm | 1.9605 | 1.9612 | 1.9600 | 0.0009 | 2.0360 |
| Birefringence at 589 nm without local fields | 0.0357 | 0.0356 | 0.0357 | 0.0001 | 0.0407 |
| Abbe number | 24.3 | 24.3 | 24.3 | 0.0 | 18.6 |
| Energy at which absorption first reaches 1 per µm (eV) | 4.703 | 4.719 | 4.707 | 0.016 | 4.068 |
| Absorption 0.5 eV above the least direct gap (1/µm) | 3.09 | 2.79 | 3.09 | 0.30 | 2.66 |
| Absorption 1 eV above the least direct gap (1/µm) | 27.17 | 28.78 | 26.97 | 1.62 | 23.61 |
| Reflectance at 589 nm (%) | 10.53 | 10.54 | 10.52 | 0.01 | 11.64 |

The error bar of HSE06's gaps is the 0.0042 eV between its two meshes, and covers the mesh alone.

#### Limits

The shift rests on HSE06. Another hybrid can give another gap, which the error bars don't cover.

The exciton's radius is too small for the hydrogen model, so its binding is only a rough size.

Local fields differ between the axes, so they can change the birefringence by far more than its error bar here. A self-consistent response to a field includes them, and this spectrum doesn't.



Further known sources of error: the limited number of empty bands.

## Carrier masses of LiErAlPbBr9 (S12)

The bands are VASP's, in r²SCAN, with a Hubbard U where the polymorph has one.

The values are those of state S12, which stands for the polymorph.

### The bands

The cell, in Å, is the one relaxed in r²SCAN+rVV10, with 26 atoms. Tensors below are in its Cartesian frame, directions in square brackets are the nearest short multiples of its vectors, within 8°, and k-points are fractions of its reciprocal vectors.

```
    7.8668    -0.0230    -0.0036
   -0.0451     9.9111    -0.0299
   -3.3602    -0.8078    10.4817
```

The density was found in r²SCAN without spin–orbit coupling, in VASP, with plane waves to 500 eV on a 4×3×3 mesh. rVV10, which serves the forces, is left out.

VASP printed these iterations, with the energy, its change and the residuals:

```
       N       E                     dE             d eps       ncg     rms          rms(c)
DAV:   1    -0.481173104893E+03   -0.48117E+03   -0.43840E+00  6315   0.114E+01    0.297E+00
DAV:   2    -0.481150731889E+03    0.22373E-01   -0.26479E-01  7830   0.273E+00    0.202E+00
DAV:   3    -0.481146720110E+03    0.40118E-02   -0.10167E-01  7155   0.124E+00    0.787E-01
DAV:   4    -0.481145905348E+03    0.81476E-03   -0.16303E-02  7455   0.438E-01    0.246E-01
DAV:   5    -0.481145809801E+03    0.95547E-04   -0.20371E-03  6225   0.143E-01    0.675E-02
DAV:   6    -0.481145786111E+03    0.23690E-04   -0.36506E-04  6360   0.960E-02    0.416E-02
DAV:   7    -0.481145783957E+03    0.21535E-05   -0.73384E-05  2850   0.457E-02    0.146E-02
DAV:   8    -0.481145783948E+03    0.86238E-08   -0.22078E-05  3135   0.636E-02
   1 F= -.48114578E+03 E0= -.48114578E+03  d E =-.213909E-27
```

Transport needs the bands' slopes within a few kT of each edge, which a uniform mesh smooths over where a valley is narrow. So the levels were found on a 6×4×4 mesh, and its spacing was then halved, up to three times, wherever a band bends sharply near an edge. That gave 150 distinct k-points, 52 of them on the uniform mesh. 18 valence and 10 conduction bands come within 1.2 eV of the edges, and BoltzTraP2 fitted each by a Fourier series that reaches 83 Å in real space. The density, the levels and the fit took 973 s on 60 CPUs (Intel Xeon).

These are the levels in eV that VASP returned at those k-points, beginning with the nearest to either edge. V1 is the highest valence level and C1 the lowest conduction level.

| k | V3 | V2 | V1 | C1 | C2 | C3 |
| --- | --- | --- | --- | --- | --- | --- |
| (0, 0.5, 0) | −0.6252 | −0.6071 | −0.3912 | 3.3296 | 3.5679 | 3.7023 |
| (0, 0.5, 0.125) | −0.6471 | −0.6086 | −0.3927 | 3.3540 | 3.5715 | 3.7073 |
| (0, 0.375, 0) | −0.6264 | −0.6204 | −0.3930 | 3.3351 | 3.5764 | 3.6949 |
| (0, 0.375, 0.125) | −0.6407 | −0.6219 | −0.3938 | 3.3461 | 3.5858 | 3.7052 |
| (0, 0.375, −0.125) | −0.6530 | −0.6250 | −0.3948 | 3.3716 | 3.5737 | 3.6890 |
| (0, 0.5, 0.25) | −0.6983 | −0.6145 | −0.3954 | 3.4136 | 3.5777 | 3.7233 |
| (0, 0.375, 0.25) | −0.6839 | −0.6299 | −0.3961 | 3.3928 | 3.5997 | 3.7200 |
| (0, 0.5, 0.375) | −0.7481 | −0.6200 | −0.3972 | 3.4799 | 3.5729 | 3.7461 |
| (0, 0.375, −0.25) | −0.7104 | −0.6301 | −0.3973 | 3.4422 | 3.5683 | 3.6938 |
| (0, 0.5, 0.5) | −0.7672 | −0.6222 | −0.3978 | 3.5215 | 3.5550 | 3.7583 |
| (0, 0.375, 0.375) | −0.7351 | −0.6351 | −0.3981 | 3.4528 | 3.6006 | 3.7331 |
| (0, 0.25, 0) | −0.6567 | −0.6220 | −0.3983 | 3.3560 | 3.5905 | 3.6778 |
| (0, 0.25, 0.125) | −0.6604 | −0.6323 | −0.3984 | 3.3577 | 3.6030 | 3.6853 |
| (0, 0.375, −0.375) | −0.7576 | −0.6350 | −0.3988 | 3.5149 | 3.5521 | 3.7094 |
| (0, 0.375, 0.5) | −0.7649 | −0.6368 | −0.3990 | 3.5077 | 3.5753 | 3.7279 |
| (0, 0.25, 0.25) | −0.6762 | −0.6664 | −0.4001 | 3.3945 | 3.6142 | 3.6933 |
| (0, 0.25, −0.125) | −0.6636 | −0.6489 | −0.4002 | 3.3980 | 3.5837 | 3.6637 |
| (0, 0.25, 0.375) | −0.7283 | −0.6705 | −0.4020 | 3.4484 | 3.6127 | 3.6948 |
| (0, 0.25, −0.25) | −0.7143 | −0.6626 | −0.4024 | 3.4709 | 3.5725 | 3.6537 |
| (0, 0.25, 0.5) | −0.7611 | −0.6714 | −0.4033 | 3.5030 | 3.5960 | 3.6744 |
| (0, 0.25, −0.375) | −0.7582 | −0.6690 | −0.4035 | 3.5373 | 3.5561 | 3.6560 |
| (0, 0.125, 0.125) | −0.6885 | −0.6334 | −0.4052 | 3.3907 | 3.6075 | 3.6609 |
| (0, 0.125, 0) | −0.6833 | −0.6204 | −0.4053 | 3.3893 | 3.5960 | 3.6604 |
| (0, 0.125, 0.25) | −0.7002 | −0.6759 | −0.4063 | 3.4229 | 3.6087 | 3.6661 |
| (0, 0.125, −0.125) | −0.6883 | −0.6462 | −0.4067 | 3.4255 | 3.5909 | 3.6442 |
| (0, 0.125, 0.375) | −0.7291 | −0.7038 | −0.4079 | 3.4711 | 3.5994 | 3.6660 |
| (0, 0.125, −0.25) | −0.7107 | −0.6867 | −0.4084 | 3.4861 | 3.5884 | 3.6225 |
| (0, 0, 0) | −0.6913 | −0.6197 | −0.4087 | 3.4080 | 3.5955 | 3.6522 |
| (0.083, 0.5, −0.125) | −0.6312 | −0.6083 | −0.4090 | 3.3665 | 3.5918 | 3.7095 |
| (0, 0.125, 0.5) | −0.7544 | −0.7074 | −0.4091 | 3.5181 | 3.5948 | 3.6374 |
| (0, 0, 0.125) | −0.6968 | −0.6389 | −0.4092 | 3.4242 | 3.6015 | 3.6412 |
| (0.083, 0.5, 0) | −0.6316 | −0.6102 | −0.4092 | 3.3525 | 3.5781 | 3.7113 |
| (0, 0.125, −0.375) | −0.7476 | −0.7024 | −0.4093 | 3.5345 | 3.5879 | 3.6121 |
| (0.083, −0.375, −0.125) | −0.6283 | −0.6228 | −0.4094 | 3.3528 | 3.6088 | 3.7080 |
| (0.083, −0.375, 0) | −0.6351 | −0.6262 | −0.4102 | 3.3504 | 3.5922 | 3.7029 |
| (0, 0, 0.25) | −0.7102 | −0.6850 | −0.4103 | 3.4636 | 3.6040 | 3.6304 |
| (0, 0, 0.375) | −0.7290 | −0.7223 | −0.4114 | 3.5084 | 3.5907 | 3.6316 |
| (0.083, 0.5, −0.25) | −0.6698 | −0.6096 | −0.4115 | 3.4208 | 3.6029 | 3.7199 |
| (0.083, 0.375, 0) | −0.6348 | −0.6164 | −0.4116 | 3.3649 | 3.5807 | 3.7039 |
| (0.083, 0.375, −0.125) | −0.6369 | −0.6192 | −0.4116 | 3.3910 | 3.5878 | 3.6929 |
| (0.083, 0.5, 0.125) | −0.6676 | −0.6178 | −0.4117 | 3.3853 | 3.5750 | 3.7203 |
| (0.083, −0.375, −0.25) | −0.6549 | −0.6292 | −0.4117 | 3.3974 | 3.6251 | 3.7175 |
| (0, 0, 0.5) | −0.7439 | −0.7285 | −0.4119 | 3.5324 | 3.5850 | 3.6261 |
| (0.083, 0.375, 0.125) | −0.6614 | −0.6271 | −0.4133 | 3.3812 | 3.5865 | 3.7172 |
| (0.083, −0.375, 0.125) | −0.6738 | −0.6384 | −0.4133 | 3.3965 | 3.5824 | 3.7008 |
| (0.083, 0.375, −0.25) | −0.6830 | −0.6202 | −0.4135 | 3.4534 | 3.5890 | 3.6937 |
| (0.083, −0.25, −0.125) | −0.6642 | −0.6181 | −0.4136 | 3.3624 | 3.6252 | 3.6892 |
| (0.083, 0.5, 0.25) | −0.7205 | −0.6254 | −0.4138 | 3.4455 | 3.5828 | 3.7366 |
| (0.083, 0.5, −0.375) | −0.7228 | −0.6159 | −0.4138 | 3.4884 | 3.5973 | 3.7418 |
| (0.083, −0.375, −0.375) | −0.7063 | −0.6352 | −0.4144 | 3.4612 | 3.6264 | 3.7293 |
| (0.083, 0.5, 0.375) | −0.7577 | −0.6272 | −0.4148 | 3.5060 | 3.5842 | 3.7560 |
| (0.083, 0.375, 0.25) | −0.7090 | −0.6362 | −0.4149 | 3.4244 | 3.6030 | 3.7349 |
| (0.083, 0.5, 0.5) | −0.7580 | −0.6232 | −0.4149 | 3.5355 | 3.5761 | 3.7598 |
| (0.083, −0.25, −0.25) | −0.6680 | −0.6462 | −0.4150 | 3.3982 | 3.6360 | 3.6949 |
| (0.083, −0.25, 0) | −0.6687 | −0.6263 | −0.4152 | 3.3680 | 3.6092 | 3.6834 |
| (0.083, 0.375, −0.375) | −0.7380 | −0.6259 | −0.4155 | 3.5219 | 3.5740 | 3.7104 |
| (0.083, −0.375, 0.25) | −0.7299 | −0.6454 | −0.4156 | 3.4719 | 3.5764 | 3.7054 |
| (0.083, 0.375, 0.375) | −0.7505 | −0.6374 | −0.4159 | 3.4763 | 3.6081 | 3.7467 |
| (0.083, −0.375, 0.5) | −0.7501 | −0.6419 | −0.4160 | 3.5203 | 3.6015 | 3.7297 |
| (0.083, 0.375, 0.5) | −0.7633 | −0.6330 | −0.4162 | 3.5239 | 3.5879 | 3.7340 |
| (0.083, −0.375, 0.375) | −0.7615 | −0.6463 | −0.4164 | 3.5427 | 3.5648 | 3.7173 |
| (0.083, 0.25, 0) | −0.6556 | −0.6252 | −0.4173 | 3.3872 | 3.5917 | 3.6872 |
| (0.083, 0.25, −0.125) | −0.6499 | −0.6370 | −0.4173 | 3.4196 | 3.5927 | 3.6707 |
| (0.083, −0.25, −0.375) | −0.7022 | −0.6695 | −0.4177 | 3.4563 | 3.6351 | 3.6957 |
| (0.083, 0.25, 0.125) | −0.6661 | −0.6518 | −0.4184 | 3.3923 | 3.6017 | 3.6984 |
| (0.083, −0.25, 0.125) | −0.6859 | −0.6637 | −0.4185 | 3.4195 | 3.5967 | 3.6714 |
| (0.083, 0.25, −0.25) | −0.6868 | −0.6491 | −0.4187 | 3.4829 | 3.5875 | 3.6593 |
| (0.083, 0.25, 0.25) | −0.7030 | −0.6708 | −0.4196 | 3.4239 | 3.6137 | 3.7131 |
| (0.083, −0.25, 0.5) | −0.7479 | −0.6768 | −0.4199 | 3.5158 | 3.6221 | 3.6761 |
| (0.083, 0.25, −0.375) | −0.7401 | −0.6565 | −0.4202 | 3.5389 | 3.5769 | 3.6642 |
| (0.083, 0.25, 0.375) | −0.7453 | −0.6707 | −0.4205 | 3.4686 | 3.6155 | 3.7150 |
| (0.083, −0.125, −0.125) | −0.6891 | −0.6186 | −0.4206 | 3.3960 | 3.6296 | 3.6642 |
| (0.083, −0.25, 0.25) | −0.7348 | −0.6795 | −0.4207 | 3.4987 | 3.5839 | 3.6611 |
| (0.083, 0.25, 0.5) | −0.7613 | −0.6649 | −0.4209 | 3.5145 | 3.6051 | 3.6884 |
| (0.083, −0.25, 0.375) | −0.7630 | −0.6813 | −0.4211 | 3.5588 | 3.5773 | 3.6600 |
| (0.083, −0.125, −0.25) | −0.6965 | −0.6480 | −0.4211 | 3.4264 | 3.6250 | 3.6735 |
| (0.083, −0.125, 0) | −0.6918 | −0.6253 | −0.4225 | 3.4028 | 3.6141 | 3.6640 |
| (0.083, −0.125, −0.375) | −0.7147 | −0.6904 | −0.4234 | 3.4775 | 3.6119 | 3.6768 |
| (0.083, 0.125, −0.125) | −0.6782 | −0.6315 | −0.4238 | 3.4423 | 3.6006 | 3.6528 |
| (0.083, 0.125, 0) | −0.6824 | −0.6254 | −0.4242 | 3.4169 | 3.5973 | 3.6703 |
| (0.083, 0.125, −0.25) | −0.6891 | −0.6670 | −0.4245 | 3.4927 | 3.6028 | 3.6323 |
| (0.083, 0.125, 0.125) | −0.6941 | −0.6564 | −0.4252 | 3.4227 | 3.6042 | 3.6759 |
| (0.083, −0.125, 0.125) | −0.7043 | −0.6663 | −0.4253 | 3.4491 | 3.6023 | 3.6495 |
| (0.083, 0, −0.125) | −0.6917 | −0.6240 | −0.4255 | 3.4332 | 3.6206 | 3.6454 |
| (0.083, −0.125, 0.5) | −0.7479 | −0.7083 | −0.4257 | 3.5296 | 3.6068 | 3.6515 |
| (0.083, 0, −0.25) | −0.7003 | −0.6578 | −0.4258 | 3.4670 | 3.6188 | 3.6407 |
| (0.083, 0.125, −0.375) | −0.7275 | −0.6896 | −0.4260 | 3.5324 | 3.6077 | 3.6239 |
| (0.083, 0.125, 0.25) | −0.7085 | −0.7019 | −0.4262 | 3.4501 | 3.6069 | 3.6873 |
| (0.083, 0, 0) | −0.6945 | −0.6250 | −0.4268 | 3.4280 | 3.6050 | 3.6589 |
| (0.083, 0.125, 0.375) | −0.7426 | −0.7081 | −0.4269 | 3.4877 | 3.6045 | 3.6864 |
| (0.083, 0.125, 0.5) | −0.7508 | −0.7025 | −0.4269 | 3.5220 | 3.6089 | 3.6535 |
| (0.083, −0.125, 0.25) | −0.7328 | −0.7039 | −0.4270 | 3.5151 | 3.5970 | 3.6298 |
| (0.083, −0.125, 0.375) | −0.7586 | −0.7122 | −0.4271 | 3.5567 | 3.6017 | 3.6202 |
| (0.083, 0, −0.375) | −0.7153 | −0.7052 | −0.4275 | 3.5104 | 3.6017 | 3.6474 |
| (0.083, 0, 0.125) | −0.7068 | −0.6618 | −0.4285 | 3.4529 | 3.6020 | 3.6531 |
| (0.083, 0, 0.5) | −0.7384 | −0.7273 | −0.4292 | 3.5353 | 3.5997 | 3.6433 |
| (0.083, 0, 0.25) | −0.7229 | −0.7104 | −0.4298 | 3.4909 | 3.6018 | 3.6502 |
| (0.083, 0, 0.375) | −0.7433 | −0.7286 | −0.4301 | 3.5247 | 3.5976 | 3.6505 |
| (0.167, 0.5, −0.25) | −0.6445 | −0.6122 | −0.4591 | 3.4625 | 3.6506 | 3.7288 |
| (0.167, −0.375, 0) | −0.6572 | −0.6335 | −0.4601 | 3.4041 | 3.6218 | 3.7279 |
| (0.167, −0.25, −0.125) | −0.6772 | −0.6124 | −0.4603 | 3.4027 | 3.6556 | 3.7143 |
| (0.167, 0.5, 0) | −0.6467 | −0.6206 | −0.4606 | 3.4135 | 3.6054 | 3.7345 |
| (0.167, −0.25, −0.25) | −0.6736 | −0.6232 | −0.4606 | 3.4327 | 3.6632 | 3.7234 |
| (0.167, 0.5, 0.5) | −0.7341 | −0.6249 | −0.4634 | 3.5731 | 3.6321 | 3.7638 |
| (0.167, −0.375, 0.125) | −0.6925 | −0.6566 | −0.4640 | 3.4571 | 3.6100 | 3.7245 |
| (0.167, 0.5, 0.25) | −0.7311 | −0.6390 | −0.4642 | 3.5073 | 3.6149 | 3.7549 |
| (0.167, −0.25, 0) | −0.6896 | −0.6356 | −0.4642 | 3.4174 | 3.6396 | 3.7060 |
| (0.167, −0.25, 0.5) | −0.7240 | −0.6802 | −0.4672 | 3.5501 | 3.6626 | 3.7011 |
| (0.167, 0.25, −0.25) | −0.6616 | −0.6407 | −0.4675 | 3.5282 | 3.6270 | 3.6741 |
| (0.167, −0.125, −0.125) | −0.6961 | −0.6138 | −0.4681 | 3.4350 | 3.6574 | 3.6900 |
| (0.167, −0.25, 0.125) | −0.7088 | −0.6793 | −0.4684 | 3.4764 | 3.6260 | 3.6926 |
| (0.167, −0.25, 0.25) | −0.7445 | −0.6964 | −0.4701 | 3.5587 | 3.6153 | 3.6794 |
| (0.167, 0.25, 0) | −0.6630 | −0.6379 | −0.4703 | 3.4538 | 3.6112 | 3.7067 |
| (0.167, 0.25, 0.5) | −0.7500 | −0.6542 | −0.4705 | 3.5427 | 3.6482 | 3.7149 |
| (0.167, 0.25, 0.25) | −0.7243 | −0.6744 | −0.4714 | 3.4761 | 3.6365 | 3.7481 |
| (0.167, −0.125, 0) | −0.7069 | −0.6373 | −0.4721 | 3.4518 | 3.6461 | 3.6808 |
| (0.167, 0, −0.25) | −0.6920 | −0.6366 | −0.4735 | 3.4982 | 3.6352 | 3.6826 |
| (0.167, 0, 0) | −0.7035 | −0.6397 | −0.4783 | 3.4819 | 3.6295 | 3.6773 |
| (0.167, 0, 0.5) | −0.7219 | −0.7210 | −0.4783 | 3.5485 | 3.6287 | 3.6929 |
| (0.167, 0, 0.25) | −0.7381 | −0.7265 | −0.4812 | 3.5363 | 3.6240 | 3.6866 |
| (0.25, −0.25, −0.125) | −0.6978 | −0.6145 | −0.5299 | 3.4646 | 3.6830 | 3.7553 |
| (0.25, −0.375, 0) | −0.6818 | −0.6445 | −0.5344 | 3.4787 | 3.6565 | 3.7595 |
| (0.25, −0.25, 0) | −0.7142 | −0.6465 | −0.5362 | 3.4882 | 3.6718 | 3.7388 |
| (0.25, −0.125, −0.125) | −0.7095 | −0.6178 | −0.5389 | 3.4940 | 3.6812 | 3.7318 |
| (0.333, −0.25, −0.25) | −0.7038 | −0.6163 | −0.5934 | 3.5401 | 3.7086 | 3.8132 |
| (0.333, 0.5, −0.25) | −0.6469 | −0.6311 | −0.6009 | 3.5857 | 3.7359 | 3.7900 |
| (0.333, 0.5, 0.5) | −0.6710 | −0.6391 | −0.6031 | 3.6696 | 3.7703 | 3.7785 |
| (0.333, 0.25, 0.5) | −0.7071 | −0.6475 | −0.6071 | 3.6124 | 3.7312 | 3.8097 |
| (0.5, 0.25, 0.5) | −0.7304 | −0.6800 | −0.6119 | 3.6562 | 3.7348 | 3.8686 |
| (0.333, −0.25, 0.5) | −0.6890 | −0.6515 | −0.6130 | 3.6327 | 3.7038 | 3.8177 |
| (0.333, 0.5, 0.25) | −0.7252 | −0.6599 | −0.6150 | 3.6357 | 3.7205 | 3.7844 |
| (0.333, −0.25, 0) | −0.7373 | −0.6561 | −0.6154 | 3.5612 | 3.6995 | 3.7683 |
| (0.5, 0.25, 0.25) | −0.7809 | −0.6958 | −0.6169 | 3.6013 | 3.7441 | 3.8584 |
| (0.333, −0.25, 0.25) | −0.7363 | −0.7077 | −0.6186 | 3.6820 | 3.7018 | 3.7302 |
| (0.333, 0.25, −0.25) | −0.6604 | −0.6459 | −0.6194 | 3.6406 | 3.7083 | 3.7440 |
| (0.333, 0, −0.25) | −0.6912 | −0.6368 | −0.6208 | 3.5904 | 3.6760 | 3.7856 |
| (0.5, 0.5, 0.5) | −0.7389 | −0.6310 | −0.6215 | 3.7164 | 3.7775 | 3.8405 |
| (0.333, 0.25, 0.25) | −0.7574 | −0.6618 | −0.6260 | 3.5746 | 3.7164 | 3.8269 |
| (0.5, 0.5, 0.25) | −0.7482 | −0.6843 | −0.6270 | 3.6632 | 3.7737 | 3.8124 |
| (0.333, 0.5, 0) | −0.6786 | −0.6554 | −0.6275 | 3.5707 | 3.6790 | 3.7806 |
| (0.333, 0.25, 0) | −0.6984 | −0.6821 | −0.6327 | 3.6107 | 3.6719 | 3.7561 |
| (0.333, 0, 0.5) | −0.6881 | −0.6725 | −0.6339 | 3.6004 | 3.6708 | 3.8242 |
| (0.333, 0, 0) | −0.7314 | −0.6876 | −0.6352 | 3.6255 | 3.6893 | 3.7249 |
| (0.333, 0, 0.25) | −0.7533 | −0.7192 | −0.6386 | 3.6071 | 3.7061 | 3.7775 |
| (0.5, 0, 0.5) | −0.7462 | −0.6672 | −0.6472 | 3.6421 | 3.6681 | 3.8804 |
| (0.5, 0, 0.25) | −0.7878 | −0.7005 | −0.6614 | 3.6334 | 3.7120 | 3.8346 |
| (0.5, 0.25, 0) | −0.7681 | −0.6997 | −0.6706 | 3.6530 | 3.7170 | 3.7869 |
| (0.5, 0.25, −0.25) | −0.7485 | −0.6812 | −0.6714 | 3.6962 | 3.7312 | 3.7958 |
| (0.5, 0.5, 0) | −0.7413 | −0.6850 | −0.6762 | 3.6492 | 3.7170 | 3.7864 |
| (0.5, 0, 0) | −0.8073 | −0.7039 | −0.7031 | 3.7023 | 3.7110 | 3.7390 |

BoltzTraP2 returned −0.3912 eV for the valence band's top and 3.3296 eV for the conduction band's bottom. Their difference is a gap of 3.721 eV, against 3.691 eV in the run that relaxed the cell, which had rVV10 and other settings. The gap is left as it is, with no hybrid's correction.

A series can swing between its points, so 24 further k-points beside the edges were calculated and kept out of the fit:

| k | V1 calculated | V1 fitted | C1 calculated | C1 fitted |
| --- | --- | --- | --- | --- |
| (−0.007, 0.007, −0.018) | −0.4089 | −0.4089 | 3.4087 | 3.4087 |
| (0.019, −0.039, −0.013) | −0.4091 | −0.4092 | 3.4056 | 3.4056 |
| (−0.047, −0.024, 0.048) | −0.4143 | −0.4144 | 3.4163 | 3.4160 |
| (0.038, −0.102, 0.088) | −0.4112 | −0.4111 | 3.4200 | 3.4203 |
| (−0.007, 0.257, −0.018) | −0.3982 | −0.3981 | 3.3571 | 3.3572 |
| (0.019, 0.211, −0.013) | −0.4018 | −0.4018 | 3.3714 | 3.3714 |
| (−0.047, 0.226, 0.048) | −0.4043 | −0.4043 | 3.3570 | 3.3569 |
| (0.038, 0.148, 0.088) | −0.4085 | −0.4085 | 3.3897 | 3.3898 |
| (−0.007, 0.257, 0.232) | −0.3994 | −0.3994 | 3.3858 | 3.3857 |
| (0.019, 0.211, 0.237) | −0.4032 | −0.4033 | 3.4001 | 3.3999 |
| (−0.047, 0.226, 0.298) | −0.4063 | −0.4065 | 3.4160 | 3.4164 |
| (0.038, 0.148, 0.338) | −0.4108 | −0.4109 | 3.4565 | 3.4564 |
| (−0.007, −0.493, −0.018) | −0.3914 | −0.3914 | 3.3304 | 3.3304 |
| (0.019, 0.461, −0.013) | −0.3924 | −0.3924 | 3.3324 | 3.3323 |
| (−0.047, 0.476, 0.048) | −0.3968 | −0.3969 | 3.3367 | 3.3367 |
| (0.038, 0.398, 0.088) | −0.3972 | −0.3972 | 3.3480 | 3.3481 |
| (−0.007, −0.493, 0.232) | −0.3951 | −0.3951 | 3.4046 | 3.4047 |
| (0.019, 0.461, 0.237) | −0.3962 | −0.3963 | 3.4030 | 3.4031 |
| (−0.047, 0.476, 0.298) | −0.4012 | −0.4014 | 3.4331 | 3.4325 |
| (0.038, 0.398, 0.338) | −0.4012 | −0.4012 | 3.4465 | 3.4463 |
| (−0.007, −0.493, 0.482) | −0.3979 | −0.3979 | 3.5208 | 3.5207 |
| (0.019, 0.461, 0.487) | −0.3987 | −0.3988 | 3.5173 | 3.5181 |
| (−0.047, 0.476, −0.452) | −0.4034 | −0.4036 | 3.5253 | 3.5242 |
| (0.038, 0.398, −0.412) | −0.4019 | −0.4019 | 3.5227 | 3.5193 |

Over all the bands, weighted by how near each level is to its edge, the root mean square miss is 0.4 meV. The series doesn't overshoot the calculated edges.

### Valleys and band edges

A valley is a minimum of a band's distance from the gap. Minima with a barrier of under 15 meV between them count as one valley, which is placed at a point of symmetry if it holds one, and its depth is that of its lowest point. These lie within 0.3 eV of their edge. Copies are those that symmetry makes, less any that are joined in that way, and more copies or bands hold more carriers at the same energy.

| Carriers | k | Depth (eV) | Copies | Bands |
| --- | --- | --- | --- | --- |
| holes | (0, 0.5, 0) | 0.000 | 1 | 1 |
| holes | (0, 0.5, 0) | 0.215 | 1 | 1 |
| holes | (0, 0.5, 0) | 0.231 | 1 | 1 |
| electrons | (0, 0.5, 0) | 0.000 | 1 | 1 |
| electrons | (0, 0.5, 0.5) | 0.220 | 1 | 1 |
| electrons | (0, 0.111, −0.361) | 0.281 | 2 | 1 |

The highest valence band is 0.31 eV wide among the calculated points, and the lowest conduction band 0.39 eV.

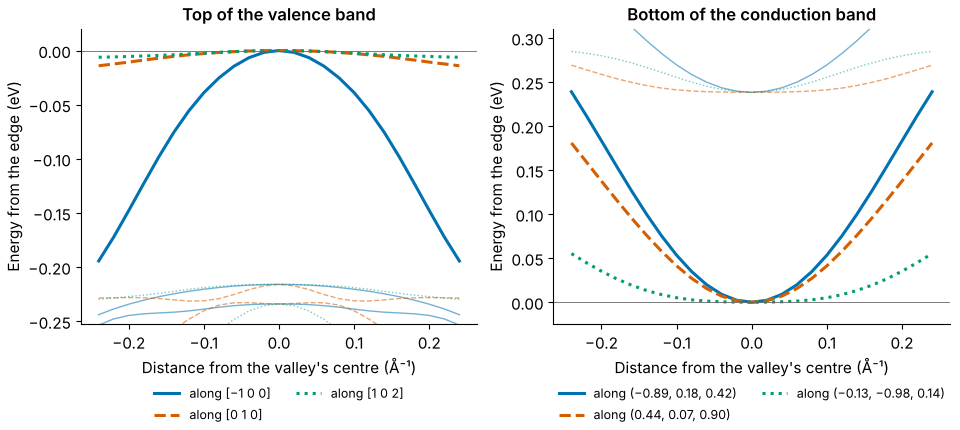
The interpolated bands of LiErAlPbBr9 (S12) near each edge, in r²SCAN, along the three principal axes of that side's conductivity. Thick lines are the band at the edge, and thin ones any of the next three that come into view. The two panels have their own scales.

The band at the holes' edge, in eV from that edge, through k = (0, 0.5, 0):

| Distance (Å⁻¹) | Along [−1 0 0] | Along [0 1 0] | Along [1 0 2] |
| --- | --- | --- | --- |
| −0.24 | −0.1943 | −0.0141 | −0.0062 |
| −0.22 | −0.1722 | −0.0124 | −0.0059 |
| −0.20 | −0.1478 | −0.0107 | −0.0055 |
| −0.18 | −0.1227 | −0.0088 | −0.0050 |
| −0.16 | −0.0982 | −0.0071 | −0.0045 |
| −0.14 | −0.0755 | −0.0054 | −0.0039 |
| −0.12 | −0.0557 | −0.0040 | −0.0031 |
| −0.10 | −0.0389 | −0.0028 | −0.0024 |
| −0.08 | −0.0253 | −0.0018 | −0.0017 |
| −0.06 | −0.0145 | −0.0010 | −0.0010 |
| −0.04 | −0.0066 | −0.0004 | −0.0005 |
| −0.02 | −0.0017 | −0.0001 | −0.0001 |
| 0.00 | 0.0000 | 0.0000 | 0.0000 |
| 0.02 | −0.0017 | −0.0001 | −0.0001 |
| 0.04 | −0.0066 | −0.0004 | −0.0005 |
| 0.06 | −0.0145 | −0.0010 | −0.0010 |
| 0.08 | −0.0253 | −0.0018 | −0.0017 |
| 0.10 | −0.0389 | −0.0028 | −0.0024 |
| 0.12 | −0.0557 | −0.0040 | −0.0031 |
| 0.14 | −0.0755 | −0.0054 | −0.0039 |
| 0.16 | −0.0982 | −0.0071 | −0.0045 |
| 0.18 | −0.1227 | −0.0088 | −0.0050 |
| 0.20 | −0.1478 | −0.0107 | −0.0055 |
| 0.22 | −0.1722 | −0.0124 | −0.0059 |
| 0.24 | −0.1943 | −0.0141 | −0.0062 |

Its rise is its mean move away from the gap at ±0.04 Å⁻¹, and a parabola has m/mₑ = 3.81 eV Å² × k² over that rise. These masses are the fitted series' at this one point, and the next section's average over all the warm carriers. A rise that is smaller than the fit's miss of 0.4 meV gives only a rough one.

| Along | Rise (meV) | Mass (mₑ) |
| --- | --- | --- |
| [−1 0 0] | 6.60 | 0.92 |
| [0 1 0] | 0.40 | 15 |
| [1 0 2] | 0.50 | 12 |

The band at the electrons' edge, in eV from that edge, through k = (0, 0.5, 0):

| Distance (Å⁻¹) | Along (−0.89, 0.18, 0.42) | Along (0.44, 0.07, 0.90) | Along (−0.13, −0.98, 0.14) |
| --- | --- | --- | --- |
| −0.24 | 0.2389 | 0.1808 | 0.0552 |
| −0.22 | 0.2116 | 0.1592 | 0.0448 |
| −0.20 | 0.1832 | 0.1375 | 0.0352 |
| −0.18 | 0.1546 | 0.1162 | 0.0266 |
| −0.16 | 0.1265 | 0.0956 | 0.0193 |
| −0.14 | 0.0999 | 0.0760 | 0.0133 |
| −0.12 | 0.0753 | 0.0578 | 0.0086 |
| −0.10 | 0.0534 | 0.0413 | 0.0051 |
| −0.08 | 0.0348 | 0.0271 | 0.0027 |
| −0.06 | 0.0198 | 0.0155 | 0.0013 |
| −0.04 | 0.0089 | 0.0069 | 0.0005 |
| −0.02 | 0.0022 | 0.0017 | 0.0001 |
| 0.00 | 0.0000 | 0.0000 | 0.0000 |
| 0.02 | 0.0022 | 0.0017 | 0.0001 |
| 0.04 | 0.0089 | 0.0069 | 0.0005 |
| 0.06 | 0.0198 | 0.0155 | 0.0013 |
| 0.08 | 0.0348 | 0.0271 | 0.0027 |
| 0.10 | 0.0534 | 0.0413 | 0.0051 |
| 0.12 | 0.0753 | 0.0578 | 0.0086 |
| 0.14 | 0.0999 | 0.0760 | 0.0133 |
| 0.16 | 0.1265 | 0.0956 | 0.0193 |
| 0.18 | 0.1546 | 0.1162 | 0.0266 |
| 0.20 | 0.1832 | 0.1375 | 0.0352 |
| 0.22 | 0.2116 | 0.1592 | 0.0448 |
| 0.24 | 0.2389 | 0.1808 | 0.0552 |

Its rises and masses are found in the same way.

| Along | Rise (meV) | Mass (mₑ) |
| --- | --- | --- |
| (−0.89, 0.18, 0.42) | 8.90 | 0.68 |
| (0.44, 0.07, 0.90) | 6.90 | 0.88 |
| (−0.13, −0.98, 0.14) | 0.50 | 12 |

### Effective masses

The mass that counts for conduction averages over every valley and band that the carriers occupy. With one time τ between collisions, σ = ne²τ/m, so the calculated σ/τ and n give the tensor 1/m without any knowledge of τ.

For holes at 300 K, BoltzTraP2 returned these densities and conductivities, with σ/τ in 10¹⁶ S/(m s):

| Fermi level into the band (eV) | Holes per cm³ | xx | xy | xz | yy | yz | zz |
| --- | --- | --- | --- | --- | --- | --- | --- |
| −0.260 | 1.29×10¹⁶ | 0.0362 | −0.0002 | 0.0000 | 0.0006 | 0.0000 | 0.0001 |
| −0.240 | 2.80×10¹⁶ | 0.0786 | −0.0005 | 0.0000 | 0.0012 | 0.0000 | 0.0002 |
| −0.220 | 6.08×10¹⁶ | 0.1704 | −0.0010 | 0.0001 | 0.0027 | 0.0000 | 0.0005 |
| −0.200 | 1.32×10¹⁷ | 0.3692 | −0.0022 | 0.0002 | 0.0058 | 0.0000 | 0.0010 |
| −0.180 | 2.85×10¹⁷ | 0.8002 | −0.0048 | 0.0004 | 0.0126 | 0.0001 | 0.0023 |
| −0.160 | 6.19×10¹⁷ | 1.7335 | −0.0105 | 0.0009 | 0.0273 | 0.0001 | 0.0050 |
| −0.140 | 1.34×10¹⁸ | 3.7530 | −0.0227 | 0.0020 | 0.0590 | 0.0003 | 0.0108 |
| −0.120 | 2.90×10¹⁸ | 8.1137 | −0.0490 | 0.0043 | 0.1273 | 0.0006 | 0.0233 |
| −0.100 | 6.24×10¹⁸ | 17.4878 | −0.1054 | 0.0092 | 0.2731 | 0.0013 | 0.0500 |
| −0.080 | 1.34×10¹⁹ | 37.4480 | −0.2248 | 0.0194 | 0.5793 | 0.0026 | 0.1061 |
| −0.060 | 2.83×10¹⁹ | 79.1117 | −0.4714 | 0.0393 | 1.2000 | 0.0049 | 0.2201 |
| −0.040 | 5.82×10¹⁹ | 162.6610 | −0.9549 | 0.0738 | 2.3705 | 0.0077 | 0.4367 |

Between those rows, the 1.0×10¹⁷ holes per cm³ of a net doping of 10¹⁷ have this σ/τ, in the same unit:

```
    0.2803    -0.0017     0.0001
   -0.0017     0.0044     0.0000
    0.0001     0.0000     0.0008
```

Dividing by ne²/mₑ = 0.2818, also in that unit, gives 1/m in 1/mₑ:

```
    0.995    -0.006     0.001
   -0.006     0.016     0.000
    0.001     0.000     0.003
```

Its principal masses are 1.0 along [1 0 0], over 30 along [0 1 0] and over 30 along [1 0 2]. The conductivity mass of grains side by side is their harmonic mean, 2.96 mₑ. The Fermi level lies 0.207 eV from the edge, inside the gap, where one parabolic band of free electrons would hold 8.32×10¹⁵ per cm³. The density-of-states mass is therefore (1.00×10¹⁷/8.32×10¹⁵)^(2/3) = 5.25 mₑ.

With four different tenths of the k-points left out of the fit, though never the two at the edges, the conductivity mass is 2.965, 2.954, 2.961 and 2.967. Its largest change, 0.0071 mₑ, is taken as the error from the sampling.

For electrons at 300 K, BoltzTraP2 returned these densities and conductivities, with σ/τ in 10¹⁶ S/(m s):

| Fermi level into the band (eV) | Electrons per cm³ | xx | xy | xz | yy | yz | zz |
| --- | --- | --- | --- | --- | --- | --- | --- |
| −0.220 | 1.01×10¹⁶ | 0.0321 | −0.0039 | −0.0034 | 0.0075 | 0.0033 | 0.0261 |
| −0.200 | 2.18×10¹⁶ | 0.0697 | −0.0085 | −0.0073 | 0.0162 | 0.0071 | 0.0565 |
| −0.180 | 4.73×10¹⁶ | 0.1510 | −0.0183 | −0.0158 | 0.0352 | 0.0154 | 0.1225 |
| −0.160 | 1.02×10¹⁷ | 0.3272 | −0.0397 | −0.0342 | 0.0762 | 0.0334 | 0.2654 |
| −0.140 | 2.22×10¹⁷ | 0.7086 | −0.0859 | −0.0742 | 0.1650 | 0.0722 | 0.5748 |
| −0.120 | 4.80×10¹⁷ | 1.5329 | −0.1857 | −0.1605 | 0.3570 | 0.1562 | 1.2433 |
| −0.100 | 1.04×10¹⁸ | 3.3084 | −0.4003 | −0.3464 | 0.7704 | 0.3367 | 2.6826 |
| −0.080 | 2.23×10¹⁸ | 7.1052 | −0.8573 | −0.7446 | 1.6543 | 0.7214 | 5.7584 |
| −0.060 | 4.74×10¹⁸ | 15.1033 | −1.8115 | −1.5854 | 3.5152 | 1.5257 | 12.2278 |
| −0.040 | 9.91×10¹⁸ | 31.4551 | −3.7270 | −3.3128 | 7.3141 | 3.1444 | 25.4120 |
| −0.020 | 2.00×10¹⁹ | 63.0980 | −7.3002 | −6.6863 | 14.6350 | 6.1774 | 50.7647 |
| 0.000 | 3.82×10¹⁹ | 119.1800 | −13.2095 | −12.7554 | 27.4625 | 11.2268 | 95.1829 |
| +0.020 | 6.79×10¹⁹ | 207.7310 | −21.4735 | −22.5308 | 47.1460 | 18.3375 | 163.9920 |

Between those rows, the 1.0×10¹⁷ electrons per cm³ of a net doping of 10¹⁷ have this σ/τ, in the same unit:

```
    0.3194    -0.0387    -0.0334
   -0.0387     0.0744     0.0326
   -0.0334     0.0326     0.2591
```

Dividing by ne²/mₑ = 0.2818, also in that unit, gives 1/m in 1/mₑ:

```
    1.133    -0.137    -0.119
   -0.137     0.264     0.116
   -0.119     0.116     0.919
```

Its principal masses are 0.82 along (0.89, −0.18, −0.42), 1.1 along (0.44, 0.07, 0.90) and 4.4 along (0.13, 0.98, −0.14). The conductivity mass of grains side by side is their harmonic mean, 1.29 mₑ. The Fermi level lies 0.161 eV from the edge, inside the gap, where one parabolic band of free electrons would hold 5.02×10¹⁶ per cm³. The density-of-states mass is therefore (1.00×10¹⁷/5.02×10¹⁶)^(2/3) = 1.58 mₑ.

With four different tenths of the k-points left out of the fit, though never the two at the edges, the conductivity mass is 1.295, 1.295, 1.299 and 1.294. Its largest change, 0.0044 mₑ, is taken as the error from the sampling. BoltzTraP2's four fits and sums, for both carriers, took 15 s on 4 CPUs (AMD EPYC).

Hotter carriers reach further from the edge, where a band is no longer a parabola and other valleys begin:

| Carriers | T (K) | Lightest | Middle | Heaviest | Conductivity mass | Density-of-states mass |
| --- | --- | --- | --- | --- | --- | --- |
| holes | 300 | 1.01 | over 30 | over 30 | 2.96 | 5.25 |
| holes | 600 | 1.15 | over 30 | over 30 | 3.36 | 3.91 |
| holes | 900 | 1.52 | over 30 | over 30 | 4.29 | 3.47 |
| electrons | 300 | 0.821 | 1.15 | 4.37 | 1.29 | 1.58 |
| electrons | 600 | 1.09 | 1.66 | 5.99 | 1.78 | 1.70 |
| electrons | 900 | 1.55 | 2.57 | 8.50 | 2.61 | 1.89 |

### The undoped crystal

A band holds carriers as N = 2(m kT/2πħ²)^(3/2) levels at its edge would, with m the density-of-states mass above. Heat then excites nᵢ = √(N_c N_v) exp(−E_g/2kT) of each kind. The gap is 3.721 eV, as these bands have it, with no hybrid's correction, which may make nᵢ too high, and is kept at its value for atoms at rest.

| T (K) | N_c (per cm³) | N_v (per cm³) | E_g/2kT | nᵢ (per cm³) | Fermi level above the valence top (eV) |
| --- | --- | --- | --- | --- | --- |
| 300 | 5.00×10¹⁹ | 3.02×10²⁰ | 71.96 | 6.85×10⁻¹² | 1.884 |
| 600 | 1.57×10²⁰ | 5.48×10²⁰ | 35.98 | 69300 | 1.893 |
| 900 | 3.39×10²⁰ | 8.44×10²⁰ | 23.99 | 2.04×10¹⁰ | 1.896 |

### The Hall effect

With one kind of carrier alone, a Hall measurement gives n/r in place of the carriers' density n. With one time between collisions, the factor r is 1 for a single parabolic band, and departs from it where bands are warped or where light and heavy carriers conduct together. The sums were taken on a mesh of 75×49×49. For each carrier, S is the sum of v²(−∂f/∂E) along an axis, in 1/mₑ, and A is that of the slopes times the band's curvature in the plane of two axes, in 1/mₑ². For a field along axis 3, r₃ = A₁₂/(S₁S₂), and likewise for the others. None is given where the carriers would have to move along an axis with a mass over 3, since they would hop. A time that changes with energy would raise r. The fit and these sums took 9 s on 16 CPUs (AMD EPYC).

For electrons, axes 1, 2 and 3 lie along (−0.89, 0.18, 0.42), (0.44, 0.07, 0.89) and (−0.13, −0.98, 0.14).

| T (K) | Per cm³ | S₁ | S₂ | S₃ | A₂₃ | A₁₃ | A₁₂ | r₃ |
| --- | --- | --- | --- | --- | --- | --- | --- | --- |
| 300 | 10¹⁷ | 1.218 | 0.8701 | 0.2290 | 0.1864 | 0.2574 | 1.076 | 1.02 |
| 300 | 10¹⁹ | 1.209 | 0.8609 | 0.2285 | 0.1836 | 0.2542 | 1.056 | 1.02 |
| 300 | 10²⁰ | 1.129 | 0.7849 | 0.2163 | 0.1532 | 0.2165 | 0.8984 | 1.01 |
| 600 | 10¹⁷ | 0.9094 | 0.6082 | 0.1694 | 0.09885 | 0.1421 | 0.6257 | 1.13 |
| 600 | 10¹⁹ | 0.9033 | 0.6030 | 0.1682 | 0.09710 | 0.1398 | 0.6168 | 1.14 |
| 600 | 10²⁰ | 0.8493 | 0.5578 | 0.1574 | 0.08224 | 0.1200 | 0.5412 | 1.15 |
| 900 | 10¹⁷ | 0.6316 | 0.3987 | 0.1209 | 0.05183 | 0.07589 | 0.3444 | 1.38 |
| 900 | 10¹⁹ | 0.6280 | 0.3959 | 0.1202 | 0.05113 | 0.07492 | 0.3404 | 1.38 |
| 900 | 10²⁰ | 0.5967 | 0.3718 | 0.1146 | 0.04521 | 0.06669 | 0.3064 | 1.40 |

### Limits

A mass's error bar is its largest change when a tenth of the k-points is left out of the fit. That covers the sampling alone, and not the functional or the model. Along [0 1 0] and [1 0 2] the holes' mass is over 3, so their motion that way would be by hopping, and band transport's values along it aren't to be believed. Along (0.13, 0.98, −0.14) the electrons' mass is over 3, so their motion that way would be by hopping, and band transport's values along it aren't to be believed. Spin–orbit coupling is left out of S12, though heavy elements make up much of a band edge in the run that relaxed the cell, so that side's mass is uncertain. The 4f electrons are held in the core, so their levels and moments, which may trap or scatter carriers, are left out. No Boltzmann mobility is given. It would need the static permittivity and the elastic constants of this cell from DFT. Whether the crystal can be doped is a question for its defects.

## Thermoelectric transport in LiErAlPbBr9 (S12)

The bands are VASP's, in r²SCAN, with a Hubbard U where the polymorph has one.

The values are those of state S12, which stands for the polymorph. The bands, and any rates of scattering, are those of the calculation of the carriers.

### From the bands alone

The Seebeck coefficient S is the mean entropy that a carrier takes with it, over its charge. It depends on how the time between collisions changes with energy, and not on its size, so with few carriers, all of one kind, the bands nearly settle it. Rigid bands are filled to each doping. Two simple models show how much it hangs on the scattering: one time for all carriers, and a rate in proportion to the density of states, as sound waves give. σ/τ is the conductivity for each second of that one time. A mean S is tr(σS)/tr σ, in which each direction counts by its conductivity, so off-diagonal terms can put it outside the three entries shown. The second model's rate can turn the sign of S, which is that model's doing and no prediction. Where heat excites about as many carriers as the doping gives, electrons and holes cancel in S, which then hangs on the gap and on the ratio of their times.

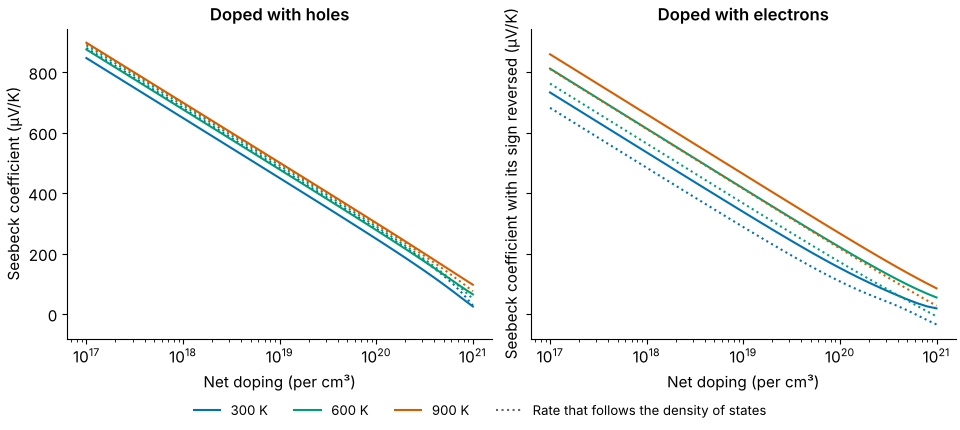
The Seebeck coefficient of LiErAlPbBr9 (S12) from its bands alone, for grains side by side. Solid lines give every carrier the same time between collisions, and dotted ones a rate of scattering in proportion to the density of states.

With holes, BoltzTraP2's sums give the following, with S in μV/K:

| T (K) | Net doping per cm³ | Fermi level into the band (eV) | S xx | S yy | S zz | Mean S | Mean S in the second model | σ/τ (S/(m s)) |
| --- | --- | --- | --- | --- | --- | --- | --- | --- |
| 300 | 10¹⁷ | −0.207 | +848 | +780 | +819 | +847 | +880 | 9.52×10¹⁴ |
| 300 | 3×10¹⁷ | −0.179 | +753 | +687 | +735 | +752 | +786 | 2.85×10¹⁵ |
| 300 | 10¹⁸ | −0.148 | +649 | +583 | +635 | +648 | +682 | 9.52×10¹⁵ |
| 300 | 3×10¹⁸ | −0.119 | +555 | +489 | +542 | +554 | +587 | 2.85×10¹⁶ |
| 300 | 10¹⁹ | −0.088 | +451 | +385 | +439 | +450 | +483 | 9.51×10¹⁶ |
| 300 | 3×10¹⁹ | −0.058 | +355 | +289 | +347 | +354 | +388 | 2.85×10¹⁷ |
| 300 | 10²⁰ | −0.024 | +249 | +183 | +256 | +248 | +283 | 9.46×10¹⁷ |
| 300 | 3×10²⁰ | +0.015 | +148 | +88 | +216 | +148 | +180 | 2.80×10¹⁸ |
| 300 | 10²¹ | +0.113 | +21 | +198 | +378 | +25 | +28 | 8.17×10¹⁸ |
| 600 | 10¹⁷ | −0.445 | +871 | +950 | +1141 | +875 | +889 | 8.39×10¹⁴ |
| 600 | 3×10¹⁷ | −0.388 | +776 | +856 | +1047 | +780 | +794 | 2.52×10¹⁵ |
| 600 | 10¹⁸ | −0.326 | +672 | +753 | +943 | +677 | +690 | 8.39×10¹⁵ |
| 600 | 3×10¹⁸ | −0.269 | +577 | +658 | +848 | +582 | +595 | 2.52×10¹⁶ |
| 600 | 10¹⁹ | −0.207 | +474 | +556 | +745 | +478 | +491 | 8.38×10¹⁶ |
| 600 | 3×10¹⁹ | −0.149 | +378 | +463 | +650 | +383 | +396 | 2.51×10¹⁷ |
| 600 | 10²⁰ | −0.083 | +272 | +368 | +546 | +277 | +289 | 8.27×10¹⁷ |
| 600 | 3×10²⁰ | −0.014 | +172 | +298 | +447 | +178 | +186 | 2.40×10¹⁸ |
| 600 | 10²¹ | +0.093 | +49 | +240 | +293 | +65 | +50 | 6.42×10¹⁸ |
| 900 | 10¹⁷ | −0.701 | +887 | +1017 | +1085 | +897 | +895 | 6.57×10¹⁴ |
| 900 | 3×10¹⁷ | −0.616 | +792 | +923 | +991 | +803 | +800 | 1.97×10¹⁵ |
| 900 | 10¹⁸ | −0.523 | +689 | +820 | +887 | +699 | +696 | 6.57×10¹⁵ |
| 900 | 3×10¹⁸ | −0.437 | +594 | +725 | +792 | +604 | +602 | 1.97×10¹⁶ |
| 900 | 10¹⁹ | −0.344 | +490 | +622 | +688 | +501 | +498 | 6.56×10¹⁶ |
| 900 | 3×10¹⁹ | −0.257 | +395 | +528 | +593 | +406 | +402 | 1.96×10¹⁷ |
| 900 | 10²⁰ | −0.161 | +290 | +425 | +486 | +301 | +297 | 6.42×10¹⁷ |
| 900 | 3×10²⁰ | −0.066 | +192 | +333 | +383 | +204 | +197 | 1.83×10¹⁸ |
| 900 | 10²¹ | +0.059 | +77 | +225 | +250 | +97 | +75 | 4.87×10¹⁸ |

With four different tenths of the k-points left out of the fit, the mean S at 300 K and 10¹⁹ holes per cm³ is +449.5, +449.6, +449.6 and +449.6.

With electrons, BoltzTraP2's sums give the following, with S in μV/K:

| T (K) | Net doping per cm³ | Fermi level into the band (eV) | S xx | S yy | S zz | Mean S | Mean S in the second model | σ/τ (S/(m s)) |
| --- | --- | --- | --- | --- | --- | --- | --- | --- |
| 300 | 10¹⁷ | −0.161 | −740 | −730 | −730 | −733 | −682 | 2.18×10¹⁵ |
| 300 | 3×10¹⁷ | −0.132 | −646 | −635 | −636 | −638 | −587 | 6.53×10¹⁵ |
| 300 | 10¹⁸ | −0.101 | −542 | −532 | −532 | −535 | −484 | 2.17×10¹⁶ |
| 300 | 3×10¹⁸ | −0.072 | −448 | −437 | −438 | −440 | −390 | 6.51×10¹⁶ |
| 300 | 10¹⁹ | −0.040 | −345 | −334 | −335 | −338 | −288 | 2.16×10¹⁷ |
| 300 | 3×10¹⁹ | −0.008 | −254 | −240 | −243 | −246 | −198 | 6.37×10¹⁷ |
| 300 | 10²⁰ | +0.035 | −160 | −141 | −149 | −152 | −108 | 2.00×10¹⁸ |
| 300 | 3×10²⁰ | +0.094 | −87 | −67 | −71 | −78 | −42 | 5.09×10¹⁸ |
| 300 | 10²¹ | +0.196 | −32 | −36 | +16 | −19 | +35 | 9.38×10¹⁸ |
| 600 | 10¹⁷ | −0.380 | −823 | −810 | −800 | −812 | −762 | 1.58×10¹⁵ |
| 600 | 3×10¹⁷ | −0.324 | −728 | −715 | −705 | −717 | −667 | 4.75×10¹⁵ |
| 600 | 10¹⁸ | −0.261 | −625 | −611 | −602 | −613 | −564 | 1.58×10¹⁶ |
| 600 | 3×10¹⁸ | −0.204 | −530 | −517 | −507 | −519 | −469 | 4.74×10¹⁶ |
| 600 | 10¹⁹ | −0.141 | −427 | −414 | −403 | −415 | −366 | 1.57×10¹⁷ |
| 600 | 3×10¹⁹ | −0.082 | −333 | −320 | −309 | −322 | −272 | 4.65×10¹⁷ |
| 600 | 10²⁰ | −0.013 | −232 | −220 | −207 | −221 | −172 | 1.47×10¹⁸ |
| 600 | 3×10²⁰ | +0.062 | −146 | −139 | −116 | −134 | −84 | 3.80×10¹⁸ |
| 600 | 10²¹ | +0.169 | −65 | −84 | −22 | −55 | +8 | 7.96×10¹⁸ |
| 900 | 10¹⁷ | −0.630 | −869 | −872 | −842 | −859 | −810 | 1.08×10¹⁵ |
| 900 | 3×10¹⁷ | −0.545 | −775 | −778 | −747 | −765 | −716 | 3.24×10¹⁵ |
| 900 | 10¹⁸ | −0.452 | −671 | −674 | −643 | −661 | −612 | 1.08×10¹⁶ |
| 900 | 3×10¹⁸ | −0.366 | −576 | −579 | −549 | −566 | −517 | 3.24×10¹⁶ |
| 900 | 10¹⁹ | −0.273 | −473 | −476 | −445 | −463 | −414 | 1.07×10¹⁷ |
| 900 | 3×10¹⁹ | −0.186 | −378 | −382 | −350 | −368 | −319 | 3.18×10¹⁷ |
| 900 | 10²⁰ | −0.088 | −276 | −282 | −247 | −266 | −217 | 1.02×10¹⁸ |
| 900 | 3×10²⁰ | +0.008 | −185 | −196 | −155 | −176 | −124 | 2.71×10¹⁸ |
| 900 | 10²¹ | +0.135 | −91 | −120 | −58 | −85 | −27 | 6.32×10¹⁸ |

With four different tenths of the k-points left out of the fit, the mean S at 300 K and 10¹⁹ electrons per cm³ is −337.8, −337.5, −338.1 and −337.6.

### Limits

The error bar on a Seebeck coefficient from the bands alone is its largest change when a tenth of the k-points is left out of the fit. That covers the sampling alone, and not the functional or the model. Along [0 1 0] and [1 0 2] the holes' mass is over 3, so their motion that way would be by hopping, and band transport's values along it aren't to be believed. Along (0.13, 0.98, −0.14) the electrons' mass is over 3, so their motion that way would be by hopping, and band transport's values along it aren't to be believed. Spin–orbit coupling is left out of S12, though heavy elements make up much of a band edge in the run that relaxed the cell, so that side's mass is uncertain. The 4f electrons are held in the core, so their levels and moments, which may trap or scatter carriers, are left out. No power factor is given. It would need the static permittivity and the elastic constants of this cell from DFT. The bands are taken as rigid, and as they are at 0 K. Whether the crystal can be doped so far, or survives these temperatures, isn't decided here.
